# Simulated properties of PoGeO3, polymorph S9

The nominal charges in PoGeO3 are Po +2, Ge +4 and O -2. A structure search gave the polymorphs and their orderings their names. PET-MAD and PET-OMat are open learned potentials, and are named wherever they're used. These logs supplement a report on the compound, whose other calculations supply the inputs that aren't derived here.

S9, an ordered state, as partly relaxed in r²SCAN+rVV10 with no U, in fractional coordinates:
P1; a 4.969, b 11.435, c 17.997, α 93.7, β 94.2, γ 93.5
Po 0.055 0.583 0.382
Po 0.581 0.699 0.324
Po 0.945 0.320 0.233
Po 0.009 0.990 0.256
Po 0.483 0.585 0.177
Po 0.924 0.715 0.118
Po 0.648 0.633 0.871
Po 0.177 0.761 0.807
Po 0.500 0.352 0.732
Po 0.634 0.013 0.740
Po 0.114 0.602 0.673
Po 0.539 0.723 0.598
Ge 0.440 0.263 0.364
Ge 0.048 0.879 0.474
Ge 0.541 0.002 0.399
Ge 0.434 0.299 0.085
Ge 0.478 0.048 0.125
Ge 0.942 0.429 0.016
Ge 0.006 0.300 0.859
Ge 0.634 0.920 0.980
Ge 0.090 0.041 0.910
Ge 0.965 0.311 0.579
Ge 0.113 0.062 0.612
Ge 0.461 0.431 0.507
O 0.888 0.968 0.407
O 0.296 0.366 0.423
O 0.907 0.577 0.023
O 0.520 0.151 0.423
O 0.395 0.909 0.462
O 0.172 0.210 0.298
O 0.425 0.967 0.306
O 0.938 0.733 0.461
O 0.714 0.331 0.327
O 0.721 0.101 0.195
O 0.342 0.317 0.175
O 0.117 0.478 0.275
O 0.416 0.149 0.056
O 0.174 0.998 0.158
O 0.285 0.394 0.024
O 0.539 0.918 0.072
O 0.926 0.818 0.230
O 0.785 0.351 0.087
O 0.373 0.955 0.914
O 0.821 0.371 0.927
O 0.425 0.580 0.504
O 0.190 0.186 0.896
O 0.903 0.030 0.988
O 0.726 0.240 0.797
O 0.895 0.969 0.834
O 0.732 0.781 0.958
O 0.242 0.390 0.821
O 0.460 0.085 0.636
O 0.875 0.341 0.668
O 0.695 0.503 0.771
O 0.984 0.162 0.550
O 0.993 0.070 0.702
O 0.798 0.390 0.511
O 0.998 0.923 0.567
O 0.668 0.850 0.703
O 0.309 0.371 0.584
Po has 2 to 5 O at 1.96–3.55 Å (uncounted ones from 2.64); Ge has 4 O at 1.72–1.80 Å.
By those neighbours, the Po polyhedra share corners and edges with one another and form chains; the Ge polyhedra share corners with one another and form chains. All the bonds between cations and anions together form a three-dimensional network.

A calculation below may use another cell or other axes, or relax the structure again.

## Thermal expansion and heat capacity of polymorph S9

The potential here is PET-MAD (pet-mad-s v1.6.0), an open one that learned r²SCAN and covers these elements. It has no spin–orbit coupling, and no bar covers that. Po is given a mass of 208.98, and the heat and damage of radioactive decay are left out.

A harmonic crystal doesn't expand. A real one does because its frequencies change with strain, so that straining it can lower the phonons' free energy at the cost of some elastic energy. Two routes are taken. The first expands to first order about the static structure, which gives every direction. The second finds the least of the free energy over several volumes, which also gives the bulk modulus against temperature, but it keeps the static shape of the cell at each volume. Neither includes the change of frequency that the phonons' own amplitudes bring.

### Polymorph S9

The structure (P1, 60 atoms) was taken from DFT and relaxed again in PET-MAD, since phonons need a structure at rest in the forces that are used. Its volume went from 16.924 to 16.714 Å³ per atom, a change of −1.2%, and the furthest that an atom moved within the cell was 0.586 Å. The conventional cell is then a = 4.778, b = 11.474 and c = 18.438 Å, with α = 94.6°, β = 94.2° and γ = 93.2°.

The force constants come from moving each of the 60 atoms of the primitive cell by ±0.02 Å along three axes, in a supercell of 420 atoms whose shortest repeat is 18.9 Å. On a mesh of 14×6×4 wave vectors, which avoids Γ, the frequencies reach 27.28 THz and average 10.09 THz. The lowest is 0.15 THz, so none is imaginary.

The mesh's modes are spread as follows, per atom of the crystal. Each mode is divided among the elements by their shares of its kinetic energy.

| Frequency (THz) | All | O | Ge | Po |
| --- | --- | --- | --- | --- |
| 0.00 to 0.91 | 0.0540 | 0.0058 | 0.0060 | 0.0421 |
| 0.91 to 1.82 | 0.2298 | 0.0313 | 0.0303 | 0.1681 |
| 1.82 to 2.73 | 0.2266 | 0.0597 | 0.0542 | 0.1127 |
| 2.73 to 3.64 | 0.2471 | 0.0706 | 0.0512 | 0.1254 |
| 3.64 to 4.55 | 0.2251 | 0.0979 | 0.0428 | 0.0844 |
| 4.55 to 5.46 | 0.1981 | 0.1163 | 0.0535 | 0.0283 |
| 5.46 to 6.37 | 0.1336 | 0.0822 | 0.0405 | 0.0109 |
| 6.37 to 7.28 | 0.1321 | 0.0898 | 0.0365 | 0.0058 |
| 7.28 to 8.19 | 0.1316 | 0.0879 | 0.0392 | 0.0046 |
| 8.19 to 9.09 | 0.1477 | 0.0996 | 0.0455 | 0.0027 |
| 9.09 to 10.00 | 0.1683 | 0.1320 | 0.0333 | 0.0029 |
| 10.00 to 10.91 | 0.0893 | 0.0692 | 0.0177 | 0.0023 |
| 10.91 to 11.82 | 0.0465 | 0.0407 | 0.0046 | 0.0012 |
| 11.82 to 12.73 | 0.0368 | 0.0327 | 0.0025 | 0.0016 |
| 12.73 to 13.64 | 0.0667 | 0.0501 | 0.0142 | 0.0023 |
| 13.64 to 14.55 | 0.0413 | 0.0345 | 0.0063 | 0.0005 |
| 14.55 to 15.46 | 0.0421 | 0.0320 | 0.0099 | 0.0001 |
| 15.46 to 16.37 | 0.0808 | 0.0591 | 0.0210 | 0.0006 |
| 16.37 to 17.28 | 0.1029 | 0.0782 | 0.0234 | 0.0013 |
| 17.28 to 18.19 | 0.0497 | 0.0409 | 0.0074 | 0.0013 |
| 18.19 to 19.10 | 0.0167 | 0.0125 | 0.0041 | 0.0000 |
| 20.01 to 20.92 | 0.0167 | 0.0148 | 0.0018 | 0.0001 |
| 20.92 to 21.83 | 0.0549 | 0.0472 | 0.0076 | 0.0001 |
| 21.83 to 22.74 | 0.0572 | 0.0497 | 0.0075 | 0.0000 |
| 22.74 to 23.65 | 0.0820 | 0.0720 | 0.0099 | 0.0001 |
| 23.65 to 24.56 | 0.1059 | 0.0931 | 0.0126 | 0.0002 |
| 24.56 to 25.47 | 0.0548 | 0.0491 | 0.0056 | 0.0001 |
| 25.47 to 26.37 | 0.0682 | 0.0632 | 0.0049 | 0.0001 |
| 26.37 to 27.28 | 0.0937 | 0.0879 | 0.0057 | 0.0001 |

#### Heat capacity and entropy

With x = hν/kT, a mode adds k·x²eˣ/(eˣ − 1)² to the heat capacity, k[x/(eˣ − 1) − ln(1 − e⁻ˣ)] to the entropy, and hν/2 + kT ln(1 − e⁻ˣ) to the free energy. These are averaged over the mesh, and given per atom. The mean square frequency is 164.41 THz², which corresponds to a Debye temperature of (h/k)·√(5⟨ν²⟩/3) = 794 K.

| T (K) | Free energy (meV) | Energy (meV) | Entropy (k) | Cv (k) | Cv (J/(g K)) |
| --- | --- | --- | --- | --- | --- |
| 0 | 62.58 | 62.58 | 0.0000 | 0.0000 | 0.0000 |
| 30 | 62.42 | 62.91 | 0.1890 | 0.3494 | 0.0441 |
| 40 | 62.21 | 63.28 | 0.3122 | 0.5137 | 0.0648 |
| 50 | 61.88 | 63.79 | 0.4436 | 0.6679 | 0.0842 |
| 75 | 60.56 | 65.60 | 0.7799 | 1.0012 | 0.1263 |
| 100 | 58.53 | 68.06 | 1.1060 | 1.2685 | 0.1600 |
| 125 | 55.81 | 71.03 | 1.4131 | 1.4851 | 0.1873 |
| 150 | 52.46 | 74.43 | 1.7002 | 1.6649 | 0.2100 |
| 200 | 43.99 | 82.25 | 2.2202 | 1.9499 | 0.2459 |
| 250 | 33.41 | 91.14 | 2.6795 | 2.1654 | 0.2731 |
| 300 | 20.97 | 100.84 | 3.0895 | 2.3299 | 0.2939 |
| 350 | 6.85 | 111.16 | 3.4586 | 2.4558 | 0.3097 |
| 400 | −8.79 | 121.96 | 3.7931 | 2.5525 | 0.3219 |
| 450 | −25.80 | 133.12 | 4.0982 | 2.6274 | 0.3314 |
| 500 | −44.07 | 144.57 | 4.3782 | 2.6861 | 0.3388 |
| 600 | −84.00 | 168.11 | 4.8759 | 2.7700 | 0.3494 |
| 700 | −127.91 | 192.23 | 5.3074 | 2.8252 | 0.3563 |
| 800 | −175.32 | 216.75 | 5.6872 | 2.8631 | 0.3611 |
| 900 | −225.81 | 241.55 | 6.0261 | 2.8901 | 0.3645 |
| 1000 | −279.08 | 266.54 | 6.3317 | 2.9100 | 0.3670 |

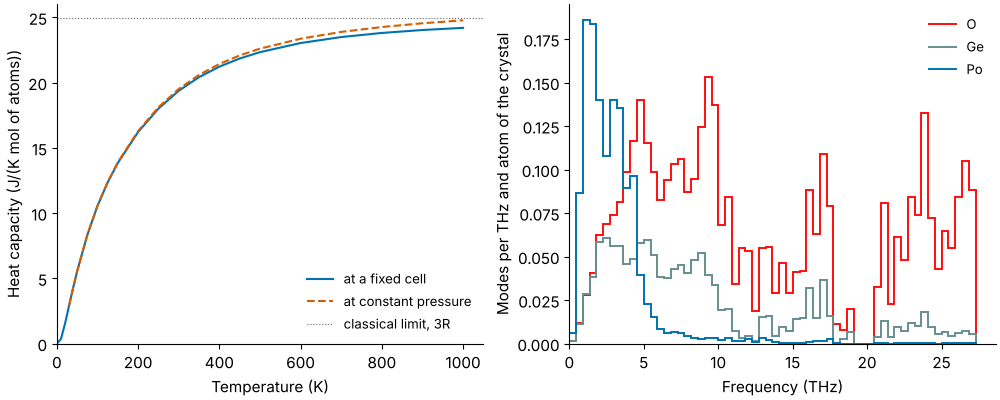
The lattice's heat capacity in S9 (left), and the density of the phonons from which it comes, divided among the elements by their shares of each mode's kinetic energy (right).

#### Stiffness

The cell was strained by ±0.6% in each of the six Voigt directions, with shears as engineering strains, and its atoms were relaxed each time. x, y and z are the Cartesian axes in which the conventional cell's unit vectors are a = (1.000, 0.000, −0.003), b = (−0.057, 0.998, −0.009), c = (−0.070, −0.074, 0.995). Stresses are in GPa, and positive in tension.

| Strain | xx | yy | zz | yz | xz | xy | Energy (meV/atom) | Largest shift (Å) |
| --- | --- | --- | --- | --- | --- | --- | --- | --- |
| +xx | 0.331 | 0.137 | 0.170 | −0.020 | −0.014 | 0.009 | 0.105 | 0.025 |
| −xx | −0.349 | −0.146 | −0.177 | 0.023 | 0.015 | −0.010 | 0.108 | 0.024 |
| +yy | 0.135 | 0.505 | 0.156 | 0.074 | 0.002 | −0.004 | 0.159 | 0.028 |
| −yy | −0.147 | −0.522 | −0.168 | −0.075 | −0.002 | 0.006 | 0.162 | 0.028 |
| +zz | 0.168 | 0.145 | 0.333 | 0.028 | −0.030 | −0.008 | 0.106 | 0.053 |
| −zz | −0.173 | −0.166 | −0.316 | −0.026 | −0.003 | 0.038 | 0.107 | 0.069 |
| +yz | −0.024 | 0.073 | 0.013 | 0.149 | −0.019 | −0.005 | 0.047 | 0.035 |
| −yz | 0.021 | −0.077 | −0.021 | −0.147 | 0.019 | 0.003 | 0.046 | 0.035 |
| +xz | −0.016 | 0.000 | −0.024 | −0.018 | 0.180 | −0.031 | 0.056 | 0.020 |
| −xz | 0.012 | −0.004 | 0.021 | 0.021 | −0.180 | 0.032 | 0.056 | 0.021 |
| +xy | 0.010 | −0.007 | −0.008 | −0.003 | −0.028 | 0.109 | 0.035 | 0.029 |
| −xy | −0.010 | 0.004 | 0.006 | 0.004 | 0.031 | −0.123 | 0.039 | 0.018 |

Each column of the stiffness is the difference between two such stresses over 0.012. So C₁₁ = (0.331 − (−0.349))/0.012 = 56.7 GPa. Making the matrix symmetric and giving it the relaxed structure's symmetry changes no entry by more than 1.4 GPa.

| C (GPa) | xx | yy | zz | yz | xz | xy |
| --- | --- | --- | --- | --- | --- | --- |
| xx | 56.7 | 23.6 | 28.7 | −3.6 | −2.4 | 1.6 |
| yy | 23.6 | 85.6 | 26.5 | 12.5 | 0.3 | −0.8 |
| zz | 28.7 | 26.5 | 54.1 | 3.6 | −3.0 | −2.5 |
| yz | −3.6 | 12.5 | 3.6 | 24.7 | −3.2 | −0.6 |
| xz | −2.4 | 0.3 | −3.0 | −3.2 | 30.0 | −5.1 |
| xy | 1.6 | −0.8 | −2.5 | −0.6 | −5.1 | 19.3 |

Its least eigenvalue is 16.3 GPa, so it resists every strain. Its inverse is the compliance S, and one over the sum of S's upper left nine entries is the static bulk modulus under even pressure, 37.8 GPa.

#### Grüneisen parameters

The force constants were calculated again in each of the twelve strained cells. A mode with eigenvector e and angular frequency ω then has γᵢ = −⟨e|∂D/∂εᵢ|e⟩/(2ω²) = −∂ln ω/∂εᵢ, where D is the dynamical matrix, and its volume parameter is the mean of γ along x, y and z. The optical modes at Γ are these. Modes within 0.005 THz share their mean. No separate long-range electric term is added to the phonons, so the splitting of longitudinal from transverse optical modes is missing at Γ and rough near it.

| Mode | THz | Mostly | γ xx | γ yy | γ zz | γ volume |
| --- | --- | --- | --- | --- | --- | --- |
| 4 | 0.64 | Po 88% | 2.45 | 1.73 | 2.06 | 2.08 |
| 5 | 0.69 | Po 85% | 0.29 | 2.47 | 3.75 | 2.17 |
| 6 | 0.85 | Po 80% | 1.99 | 3.56 | 2.48 | 2.68 |
| 7 | 0.94 | Po 79% | 0.82 | 2.42 | 0.81 | 1.35 |
| 8 | 1.08 | Po 76% | 0.02 | 1.70 | −0.79 | 0.31 |
| 9 | 1.12 | Po 61% | 1.88 | 0.71 | 0.70 | 1.10 |
| 10 | 1.16 | Po 71% | 0.88 | 0.30 | 1.89 | 1.02 |
| 11 | 1.21 | Po 84% | 0.42 | 1.69 | 0.25 | 0.79 |
| 12 | 1.26 | Po 72% | 0.61 | 1.08 | −0.19 | 0.50 |
| 13 | 1.32 | Po 74% | 1.15 | 1.28 | 0.93 | 1.12 |
| 14 | 1.39 | Po 70% | 1.12 | 1.97 | −0.62 | 0.83 |
| 15 | 1.49 | Po 62% | 0.67 | 1.94 | −0.76 | 0.62 |
| 16 | 1.51 | Po 54% | 0.22 | 2.11 | −0.12 | 0.74 |
| 17 | 1.72 | Po 57% | 0.61 | 1.46 | 0.51 | 0.86 |
| 18 | 1.74 | Po 74% | 0.29 | 0.86 | 0.25 | 0.46 |
| 19 | 1.79 | Po 59% | 0.83 | 0.58 | 1.19 | 0.87 |
| 20 | 1.81 | Po 67% | 0.29 | 0.93 | −0.10 | 0.37 |
| 21 | 1.87 | Po 72% | 0.65 | 1.28 | 0.57 | 0.83 |
| 22 | 1.92 | Po 83% | 0.93 | 1.13 | 0.51 | 0.86 |
| 23 | 2.02 | Ge 45% | −0.62 | 0.85 | 1.65 | 0.63 |
| 24 | 2.10 | Ge 40% | 0.50 | 1.63 | 1.95 | 1.36 |
| 25 | 2.20 | Po 41% | 0.38 | 0.96 | 0.85 | 0.73 |
| 26 | 2.29 | O 37% | 1.80 | 0.87 | 1.33 | 1.33 |
| 27 | 2.32 | Ge 37% | 0.29 | 1.74 | 0.17 | 0.74 |
| 28 | 2.40 | Po 37% | 0.81 | 2.04 | 1.11 | 1.32 |
| 29 | 2.46 | O 42% | 1.60 | 1.56 | 0.49 | 1.22 |
| 30 | 2.58 | Po 57% | 1.58 | 1.55 | 0.72 | 1.28 |
| 31 | 2.66 | Po 69% | 2.05 | 1.74 | 0.89 | 1.56 |
| 32 | 2.70 | Po 83% | 2.51 | 1.86 | 1.04 | 1.80 |
| 33 | 2.78 | Po 54% | 1.28 | 1.93 | 0.24 | 1.15 |
| 34 | 2.84 | Ge 39% | 1.24 | 0.76 | 0.34 | 0.78 |
| 35 | 2.93 | O 46% | 0.86 | 0.42 | −0.21 | 0.36 |
| 36 | 2.97 | Po 66% | 1.36 | 2.28 | 0.28 | 1.31 |
| 37 | 3.01 | Po 47% | 0.45 | 1.80 | 0.32 | 0.85 |
| 38 | 3.04 | Po 45% | 0.65 | 1.23 | 0.13 | 0.67 |
| 39 | 3.07 | Po 66% | 0.58 | 1.06 | 0.82 | 0.82 |
| 40 | 3.16 | O 43% | 0.29 | 1.27 | −0.19 | 0.46 |
| 41 | 3.22 | O 39% | 0.98 | 1.12 | 1.22 | 1.10 |
| 42 | 3.28 | Po 50% | 0.71 | 0.21 | 0.02 | 0.31 |
| 43 | 3.36 | O 54% | 1.27 | 0.51 | 0.91 | 0.90 |
| 44 | 3.54 | Po 59% | 0.76 | 0.69 | 0.47 | 0.64 |
| 45 | 3.57 | O 50% | 0.67 | 0.77 | −0.40 | 0.34 |
| 46 | 3.62 | Po 71% | 1.91 | 1.17 | −0.15 | 0.98 |
| 47 | 3.65 | Po 52% | 1.05 | 0.91 | 0.05 | 0.67 |
| 48 | 3.70 | O 54% | 0.53 | 0.45 | 0.00 | 0.33 |
| 49 | 3.79 | Po 58% | 0.88 | 1.37 | 0.16 | 0.80 |
| 50 | 3.91 | Po 51% | 1.66 | 1.16 | 0.87 | 1.23 |
| 51 | 3.98 | O 52% | 0.02 | 0.26 | 0.05 | 0.11 |
| 52 | 4.03 | O 50% | 0.69 | 1.26 | 0.28 | 0.74 |
| 53 | 4.13 | O 51% | 0.52 | 0.39 | 0.96 | 0.62 |
| 54 | 4.19 | Po 74% | 0.79 | 0.60 | 0.88 | 0.76 |
| 55 | 4.26 | O 49% | 0.38 | 0.75 | 0.43 | 0.52 |
| 56 | 4.28 | O 49% | 0.58 | 0.75 | 0.65 | 0.66 |
| 57 | 4.33 | Po 63% | 0.82 | 0.52 | 0.50 | 0.61 |
| 58 | 4.39 | O 43% | 0.96 | 0.36 | 0.40 | 0.57 |
| 59 | 4.49 | O 60% | −0.01 | 0.31 | 0.97 | 0.43 |
| 60 | 4.56 | O 53% | 0.67 | 0.54 | 0.70 | 0.64 |
| 61 | 4.64 | O 66% | 0.58 | 0.25 | 0.45 | 0.43 |
| 62 | 4.69 | O 63% | 0.83 | 0.44 | 0.46 | 0.58 |
| 63 | 4.76 | O 63% | 0.35 | 0.47 | 0.41 | 0.41 |
| 64 | 4.80 | O 53% | 0.67 | 0.25 | 0.29 | 0.40 |
| 65 | 4.96 | O 60% | −0.03 | 0.00 | 0.27 | 0.08 |
| 66 | 5.07 | O 53% | 0.19 | 0.14 | 0.52 | 0.29 |
| 67 | 5.14 | O 56% | 0.52 | 0.85 | 0.22 | 0.53 |
| 68 | 5.25 | O 66% | 0.46 | 0.65 | 0.54 | 0.55 |
| 69 | 5.34 | O 66% | 0.69 | 0.35 | 0.24 | 0.43 |
| 70 | 5.39 | O 69% | 0.56 | 0.50 | 0.31 | 0.46 |
| 71 | 5.50 | O 59% | 0.51 | 0.32 | 1.00 | 0.61 |
| 72 | 5.51 | O 56% | 0.03 | 0.36 | 0.68 | 0.36 |
| 73 | 5.70 | O 59% | 0.06 | 0.44 | −0.20 | 0.10 |
| 74 | 5.72 | O 54% | 0.93 | 0.14 | 0.25 | 0.44 |
| 75 | 5.81 | O 62% | 0.05 | 0.44 | −0.17 | 0.11 |
| 76 | 5.94 | O 62% | 0.32 | −0.01 | 0.34 | 0.21 |
| 77 | 6.02 | O 60% | 0.28 | 0.32 | 0.04 | 0.22 |
| 78 | 6.28 | O 64% | 0.61 | 0.57 | 0.35 | 0.51 |
| 79 | 6.37 | O 73% | 0.22 | 0.02 | 0.65 | 0.30 |
| 80 | 6.46 | O 73% | −0.04 | 0.15 | 0.01 | 0.04 |
| 81 | 6.56 | O 78% | 0.08 | 0.12 | 0.12 | 0.11 |
| 82 | 6.73 | O 63% | 0.31 | 0.35 | 0.35 | 0.34 |
| 83 | 6.86 | O 68% | 0.26 | 0.60 | 0.43 | 0.43 |
| 84 | 6.99 | O 54% | 0.10 | 0.32 | 0.01 | 0.14 |
| 85 | 7.05 | O 68% | −0.08 | 0.72 | 0.13 | 0.26 |
| 86 | 7.14 | O 60% | 0.19 | 0.56 | 0.23 | 0.33 |
| 87 | 7.26 | O 67% | 0.24 | 0.22 | −0.23 | 0.08 |
| 88 | 7.39 | O 72% | 0.16 | 0.42 | 0.37 | 0.32 |
| 89 | 7.47 | O 59% | 0.12 | 0.48 | 0.26 | 0.29 |
| 90 | 7.49 | O 63% | 0.05 | 0.39 | 0.28 | 0.24 |
| 91 | 7.56 | O 66% | 0.10 | 0.49 | 0.09 | 0.22 |
| 92 | 7.86 | O 69% | 0.20 | 0.49 | −0.14 | 0.18 |
| 93 | 8.00 | O 60% | 0.23 | 0.43 | −0.14 | 0.17 |
| 94 | 8.07 | O 74% | 0.22 | 0.24 | −0.15 | 0.11 |
| 95 | 8.18 | O 68% | 0.31 | 0.44 | 0.29 | 0.35 |
| 96 | 8.27 | O 69% | 0.24 | 0.20 | 0.09 | 0.18 |
| 97 | 8.36 | O 63% | 0.30 | 0.19 | 0.03 | 0.17 |
| 98 | 8.49 | O 52% | 0.38 | 0.23 | 0.29 | 0.30 |
| 99 | 8.68 | O 63% | 0.17 | 0.31 | −0.15 | 0.11 |
| 100 | 8.78 | O 62% | 0.40 | 0.28 | −0.11 | 0.19 |
| 101 | 8.80 | O 69% | 0.53 | 0.47 | 0.06 | 0.35 |
| 102 | 8.85 | O 72% | 0.16 | 0.06 | 0.10 | 0.11 |
| 103 | 8.97 | O 69% | 0.14 | 0.17 | 0.00 | 0.10 |
| 104 | 9.09 | O 80% | 0.37 | 0.19 | 0.09 | 0.22 |
| 105 | 9.18 | O 64% | 0.38 | 0.35 | 0.31 | 0.34 |
| 106 | 9.26 | O 71% | 0.49 | 0.47 | 0.26 | 0.41 |
| 107 | 9.33 | O 74% | 0.27 | 0.27 | 0.06 | 0.20 |
| 108 | 9.41 | O 74% | 0.24 | 0.60 | 0.01 | 0.28 |
| 109 | 9.46 | O 69% | 0.21 | 0.41 | 0.03 | 0.22 |
| 110 | 9.53 | O 80% | 0.28 | 0.54 | −0.01 | 0.27 |
| 111 | 9.55 | O 79% | 0.25 | 0.53 | 0.10 | 0.29 |
| 112 | 9.63 | O 80% | 0.38 | 0.56 | 0.36 | 0.44 |
| 113 | 9.82 | O 86% | 0.57 | 0.79 | 0.29 | 0.55 |
| 114 | 9.91 | O 77% | 0.48 | 0.39 | 0.12 | 0.33 |
| 115 | 10.23 | O 70% | 0.26 | 0.57 | −0.20 | 0.21 |
| 116 | 10.42 | O 74% | 0.34 | 0.46 | −0.18 | 0.21 |
| 117 | 10.46 | O 84% | 0.35 | 0.51 | 0.37 | 0.41 |
| 118 | 10.57 | O 76% | 0.15 | 0.28 | 0.02 | 0.15 |
| 119 | 10.62 | O 76% | 0.43 | 0.58 | −0.81 | 0.07 |
| 120 | 11.10 | O 81% | 0.35 | 0.66 | 0.96 | 0.66 |
| 121 | 11.27 | O 91% | 0.89 | 0.30 | 0.44 | 0.54 |
| 122 | 11.82 | O 92% | 1.03 | 0.07 | 0.63 | 0.58 |
| 123 | 11.95 | O 86% | 1.41 | −0.09 | 0.10 | 0.47 |
| 124 | 12.04 | O 89% | 1.32 | 0.25 | 0.41 | 0.66 |
| 125 | 12.90 | O 75% | 0.65 | −0.07 | 0.17 | 0.25 |
| 126 | 13.11 | O 77% | 1.10 | 0.14 | 0.91 | 0.72 |
| 127 | 13.25 | O 80% | 0.47 | −0.03 | −0.13 | 0.10 |
| 128 | 13.33 | O 79% | 0.57 | −0.12 | 0.37 | 0.28 |
| 129 | 13.89 | O 82% | 1.32 | 0.47 | 0.79 | 0.86 |
| 130 | 14.11 | O 88% | 0.89 | −0.08 | −0.13 | 0.23 |
| 131 | 14.22 | O 83% | 1.11 | 0.25 | 0.24 | 0.53 |
| 132 | 14.28 | O 84% | 1.42 | 0.34 | 0.60 | 0.78 |
| 133 | 15.01 | O 70% | 0.82 | 0.96 | 0.47 | 0.75 |
| 134 | 15.59 | O 73% | 0.58 | 0.91 | 0.71 | 0.73 |
| 135 | 16.05 | O 69% | 0.39 | 0.65 | 0.69 | 0.58 |
| 136 | 16.08 | O 63% | 0.56 | 0.71 | 1.15 | 0.81 |
| 137 | 16.17 | O 70% | 0.27 | 0.91 | 0.58 | 0.59 |
| 138 | 16.42 | O 78% | 0.39 | 0.84 | 0.40 | 0.54 |
| 139 | 16.62 | O 73% | 0.63 | 0.79 | 0.41 | 0.61 |
| 140 | 16.74 | O 81% | 0.57 | 0.83 | 0.17 | 0.52 |
| 141 | 16.80 | O 74% | 0.97 | 0.45 | 0.42 | 0.61 |
| 142 | 17.04 | O 77% | 0.83 | 0.52 | 0.30 | 0.55 |
| 143 | 17.09 | O 76% | 0.61 | 1.01 | 0.47 | 0.70 |
| 144 | 17.15 | O 71% | 0.37 | 0.70 | 0.22 | 0.43 |
| 145 | 17.47 | O 89% | 0.26 | 0.86 | 0.10 | 0.41 |
| 146 | 17.56 | O 88% | 0.06 | 0.96 | 0.15 | 0.39 |
| 147 | 17.86 | O 92% | −0.17 | 0.92 | −0.03 | 0.24 |
| 148 | 18.88 | O 75% | 0.53 | 0.53 | 0.66 | 0.57 |
| 149 | 20.52 | O 87% | 0.32 | −0.02 | 0.39 | 0.23 |
| 150 | 21.11 | O 87% | 0.17 | 0.12 | 0.21 | 0.17 |
| 151 | 21.13 | O 87% | 0.52 | 0.26 | 0.40 | 0.39 |
| 152 | 21.38 | O 85% | 0.22 | 0.30 | 0.44 | 0.32 |
| 153 | 21.90 | O 87% | 0.00 | 0.29 | 0.41 | 0.23 |
| 154 | 22.05 | O 88% | 0.20 | 0.34 | 0.48 | 0.34 |
| 155 | 22.21 | O 86% | 0.17 | 0.33 | 0.50 | 0.34 |
| 156 | 22.54 | O 87% | 0.32 | 0.50 | 0.41 | 0.41 |
| 157 | 22.96 | O 90% | 0.06 | 0.30 | 0.37 | 0.24 |
| 158 | 23.04 | O 89% | 0.14 | 0.30 | 0.31 | 0.25 |
| 159 | 23.09 | O 90% | 0.05 | 0.30 | 0.21 | 0.19 |
| 160 | 23.19 | O 89% | 0.11 | 0.43 | 0.32 | 0.29 |
| 161 | 23.54 | O 88% | 0.18 | 0.30 | 0.24 | 0.24 |
| 162 | 23.75 | O 88% | 0.19 | 0.29 | 0.23 | 0.24 |
| 163 | 23.84 | O 88% | 0.00 | 0.27 | 0.21 | 0.16 |
| 164 | 23.89 | O 87% | 0.30 | 0.44 | 0.24 | 0.33 |
| 165 | 24.11 | O 89% | 0.09 | 0.20 | 0.36 | 0.22 |
| 166 | 24.29 | O 88% | 0.23 | 0.08 | 0.20 | 0.17 |
| 167 | 24.54 | O 89% | 0.26 | 0.15 | 0.12 | 0.18 |
| 168 | 24.75 | O 88% | 0.25 | 0.19 | 0.18 | 0.21 |
| 169 | 24.89 | O 88% | 0.13 | 0.33 | 0.27 | 0.24 |
| 170 | 25.34 | O 89% | 0.21 | 0.32 | 0.19 | 0.24 |
| 171 | 25.85 | O 91% | 0.35 | 0.06 | 0.05 | 0.15 |
| 172 | 25.91 | O 92% | −0.01 | 0.10 | 0.13 | 0.07 |
| 173 | 25.99 | O 92% | −0.10 | 0.08 | 0.10 | 0.03 |
| 174 | 26.30 | O 94% | 0.00 | 0.01 | 0.00 | 0.00 |
| 175 | 26.43 | O 94% | −0.02 | −0.09 | −0.21 | −0.11 |
| 176 | 26.53 | O 91% | 0.00 | 0.16 | 0.20 | 0.12 |
| 177 | 26.79 | O 93% | 0.12 | −0.02 | 0.03 | 0.04 |
| 178 | 26.89 | O 93% | 0.12 | 0.06 | 0.08 | 0.09 |
| 179 | 26.95 | O 93% | 0.08 | −0.03 | 0.28 | 0.11 |
| 180 | 27.00 | O 96% | 0.19 | −0.03 | 0.14 | 0.10 |

Over the whole mesh, with the branches numbered by frequency at each wave vector:

| Branch | Range (THz) | Mean γ | Its standard deviation | Heat capacity at 300 K (k) | Mostly |
| --- | --- | --- | --- | --- | --- |
| 1 | 0.15 to 0.76 | 0.53 | 1.01 | 0.999 | Po 80% |
| 2 | 0.22 to 0.94 | 0.88 | 0.71 | 0.999 | Po 78% |
| 3 | 0.36 to 1.11 | 1.08 | 0.65 | 0.998 | Po 76% |
| 4 | 0.60 to 1.22 | 0.95 | 0.61 | 0.998 | Po 78% |
| 5 | 0.66 to 1.27 | 1.20 | 0.51 | 0.998 | Po 77% |
| 6 | 0.74 to 1.32 | 1.24 | 0.36 | 0.997 | Po 77% |
| 7 | 0.91 to 1.36 | 1.52 | 0.40 | 0.997 | Po 77% |
| 8 | 1.01 to 1.40 | 1.33 | 0.36 | 0.997 | Po 81% |
| 9 | 1.05 to 1.44 | 1.27 | 0.36 | 0.996 | Po 78% |
| 10 | 1.12 to 1.50 | 1.23 | 0.31 | 0.996 | Po 80% |
| 11 | 1.16 to 1.64 | 1.11 | 0.26 | 0.996 | Po 70% |
| 12 | 1.20 to 1.70 | 0.97 | 0.31 | 0.995 | Po 69% |
| 13 | 1.22 to 1.74 | 0.86 | 0.29 | 0.995 | Po 68% |
| 14 | 1.30 to 1.78 | 0.70 | 0.32 | 0.995 | Po 69% |
| 15 | 1.42 to 1.82 | 0.68 | 0.31 | 0.994 | Po 70% |
| 16 | 1.48 to 1.86 | 0.71 | 0.28 | 0.994 | Po 68% |
| 17 | 1.60 to 1.90 | 0.60 | 0.25 | 0.993 | Po 67% |
| 18 | 1.69 to 1.95 | 0.65 | 0.30 | 0.993 | Po 63% |
| 19 | 1.75 to 2.04 | 0.79 | 0.23 | 0.992 | Po 60% |
| 20 | 1.81 to 2.10 | 0.82 | 0.22 | 0.992 | Po 60% |
| 21 | 1.85 to 2.14 | 0.80 | 0.23 | 0.991 | Po 56% |
| 22 | 1.91 to 2.24 | 0.87 | 0.25 | 0.991 | Po 54% |
| 23 | 2.03 to 2.28 | 0.93 | 0.24 | 0.990 | Po 45% |
| 24 | 2.09 to 2.33 | 1.01 | 0.24 | 0.990 | Po 44% |
| 25 | 2.15 to 2.41 | 0.89 | 0.20 | 0.989 | Po 41% |
| 26 | 2.23 to 2.52 | 1.00 | 0.27 | 0.988 | Po 35% |
| 27 | 2.29 to 2.60 | 0.98 | 0.30 | 0.987 | Po 37% |
| 28 | 2.34 to 2.64 | 0.94 | 0.28 | 0.986 | Po 40% |
| 29 | 2.41 to 2.70 | 1.34 | 0.27 | 0.986 | Po 52% |
| 30 | 2.57 to 2.79 | 1.27 | 0.25 | 0.985 | Po 56% |
| 31 | 2.63 to 2.83 | 1.25 | 0.22 | 0.984 | Po 61% |
| 32 | 2.66 to 2.88 | 1.27 | 0.20 | 0.984 | Po 67% |
| 33 | 2.71 to 2.99 | 1.08 | 0.22 | 0.983 | Po 54% |
| 34 | 2.74 to 3.04 | 1.06 | 0.17 | 0.982 | Po 50% |
| 35 | 2.82 to 3.07 | 1.00 | 0.22 | 0.982 | Po 47% |
| 36 | 2.90 to 3.18 | 0.92 | 0.17 | 0.981 | Po 45% |
| 37 | 2.94 to 3.26 | 0.94 | 0.20 | 0.980 | Po 44% |
| 38 | 2.99 to 3.29 | 0.95 | 0.23 | 0.979 | Po 47% |
| 39 | 3.04 to 3.33 | 0.91 | 0.18 | 0.978 | Po 48% |
| 40 | 3.14 to 3.41 | 0.87 | 0.19 | 0.977 | Po 48% |
| 41 | 3.22 to 3.45 | 0.83 | 0.17 | 0.977 | Po 48% |
| 42 | 3.28 to 3.50 | 0.82 | 0.14 | 0.976 | Po 46% |
| 43 | 3.36 to 3.56 | 0.82 | 0.14 | 0.975 | Po 48% |
| 44 | 3.46 to 3.62 | 0.75 | 0.13 | 0.974 | Po 54% |
| 45 | 3.51 to 3.66 | 0.82 | 0.19 | 0.973 | Po 56% |
| 46 | 3.56 to 3.71 | 0.73 | 0.16 | 0.972 | Po 54% |
| 47 | 3.63 to 3.79 | 0.60 | 0.18 | 0.971 | Po 46% |
| 48 | 3.69 to 3.86 | 0.61 | 0.18 | 0.970 | Po 40% |
| 49 | 3.77 to 3.93 | 0.62 | 0.16 | 0.969 | O 46% |
| 50 | 3.85 to 3.98 | 0.67 | 0.17 | 0.968 | O 45% |
| 51 | 3.91 to 4.09 | 0.56 | 0.14 | 0.967 | O 49% |
| 52 | 3.98 to 4.16 | 0.52 | 0.11 | 0.966 | O 44% |
| 53 | 4.07 to 4.24 | 0.48 | 0.13 | 0.964 | O 42% |
| 54 | 4.14 to 4.29 | 0.42 | 0.14 | 0.963 | Po 43% |
| 55 | 4.19 to 4.37 | 0.46 | 0.16 | 0.962 | O 43% |
| 56 | 4.24 to 4.42 | 0.47 | 0.12 | 0.961 | O 42% |
| 57 | 4.31 to 4.47 | 0.48 | 0.11 | 0.960 | O 46% |
| 58 | 4.37 to 4.52 | 0.51 | 0.09 | 0.959 | O 49% |
| 59 | 4.44 to 4.59 | 0.53 | 0.11 | 0.958 | O 53% |
| 60 | 4.51 to 4.67 | 0.51 | 0.12 | 0.956 | O 57% |
| 61 | 4.62 to 4.76 | 0.50 | 0.12 | 0.955 | O 59% |
| 62 | 4.67 to 4.81 | 0.51 | 0.18 | 0.953 | O 59% |
| 63 | 4.73 to 4.85 | 0.51 | 0.13 | 0.952 | O 59% |
| 64 | 4.78 to 4.92 | 0.50 | 0.10 | 0.951 | O 59% |
| 65 | 4.88 to 4.99 | 0.43 | 0.14 | 0.950 | O 61% |
| 66 | 4.94 to 5.08 | 0.50 | 0.15 | 0.948 | O 61% |
| 67 | 5.00 to 5.18 | 0.46 | 0.12 | 0.946 | O 59% |
| 68 | 5.08 to 5.28 | 0.38 | 0.13 | 0.945 | O 57% |
| 69 | 5.21 to 5.36 | 0.38 | 0.11 | 0.943 | O 55% |
| 70 | 5.27 to 5.40 | 0.41 | 0.13 | 0.942 | O 59% |
| 71 | 5.38 to 5.49 | 0.38 | 0.07 | 0.939 | O 60% |
| 72 | 5.48 to 5.63 | 0.38 | 0.10 | 0.937 | O 61% |
| 73 | 5.54 to 5.74 | 0.29 | 0.10 | 0.935 | O 59% |
| 74 | 5.59 to 5.82 | 0.24 | 0.08 | 0.933 | O 59% |
| 75 | 5.73 to 5.89 | 0.23 | 0.06 | 0.931 | O 59% |
| 76 | 5.85 to 6.05 | 0.25 | 0.06 | 0.928 | O 63% |
| 77 | 5.92 to 6.16 | 0.27 | 0.05 | 0.925 | O 63% |
| 78 | 6.00 to 6.27 | 0.30 | 0.08 | 0.923 | O 64% |
| 79 | 6.19 to 6.51 | 0.28 | 0.11 | 0.918 | O 68% |
| 80 | 6.25 to 6.57 | 0.31 | 0.13 | 0.916 | O 67% |
| 81 | 6.36 to 6.70 | 0.26 | 0.06 | 0.913 | O 70% |
| 82 | 6.56 to 6.80 | 0.32 | 0.07 | 0.910 | O 66% |
| 83 | 6.61 to 6.90 | 0.32 | 0.07 | 0.907 | O 67% |
| 84 | 6.77 to 6.99 | 0.29 | 0.09 | 0.905 | O 64% |
| 85 | 6.93 to 7.12 | 0.23 | 0.08 | 0.901 | O 69% |
| 86 | 7.02 to 7.19 | 0.23 | 0.08 | 0.899 | O 69% |
| 87 | 7.15 to 7.31 | 0.16 | 0.07 | 0.895 | O 69% |
| 88 | 7.29 to 7.43 | 0.25 | 0.06 | 0.892 | O 69% |
| 89 | 7.39 to 7.51 | 0.19 | 0.06 | 0.890 | O 69% |
| 90 | 7.46 to 7.61 | 0.17 | 0.05 | 0.887 | O 67% |
| 91 | 7.55 to 7.75 | 0.19 | 0.05 | 0.884 | O 64% |
| 92 | 7.71 to 7.91 | 0.19 | 0.07 | 0.880 | O 66% |
| 93 | 7.80 to 8.04 | 0.22 | 0.09 | 0.876 | O 65% |
| 94 | 7.93 to 8.13 | 0.23 | 0.11 | 0.874 | O 66% |
| 95 | 8.03 to 8.22 | 0.33 | 0.09 | 0.869 | O 68% |
| 96 | 8.20 to 8.30 | 0.30 | 0.06 | 0.867 | O 64% |
| 97 | 8.32 to 8.45 | 0.25 | 0.06 | 0.862 | O 66% |
| 98 | 8.45 to 8.59 | 0.26 | 0.05 | 0.859 | O 63% |
| 99 | 8.52 to 8.70 | 0.20 | 0.05 | 0.856 | O 63% |
| 100 | 8.66 to 8.77 | 0.25 | 0.07 | 0.853 | O 66% |
| 101 | 8.71 to 8.84 | 0.22 | 0.05 | 0.851 | O 68% |
| 102 | 8.82 to 8.97 | 0.19 | 0.05 | 0.848 | O 71% |
| 103 | 8.93 to 9.02 | 0.23 | 0.07 | 0.845 | O 72% |
| 104 | 9.00 to 9.15 | 0.26 | 0.04 | 0.841 | O 76% |
| 105 | 9.14 to 9.24 | 0.34 | 0.05 | 0.838 | O 78% |
| 106 | 9.20 to 9.34 | 0.35 | 0.08 | 0.835 | O 78% |
| 107 | 9.30 to 9.46 | 0.33 | 0.08 | 0.832 | O 79% |
| 108 | 9.38 to 9.51 | 0.35 | 0.07 | 0.830 | O 81% |
| 109 | 9.43 to 9.64 | 0.32 | 0.08 | 0.827 | O 77% |
| 110 | 9.48 to 9.73 | 0.35 | 0.07 | 0.824 | O 79% |
| 111 | 9.55 to 9.81 | 0.39 | 0.07 | 0.821 | O 79% |
| 112 | 9.61 to 9.88 | 0.43 | 0.08 | 0.819 | O 80% |
| 113 | 9.76 to 10.00 | 0.45 | 0.06 | 0.816 | O 79% |
| 114 | 9.87 to 10.09 | 0.47 | 0.09 | 0.812 | O 77% |
| 115 | 10.18 to 10.32 | 0.29 | 0.07 | 0.803 | O 74% |
| 116 | 10.31 to 10.44 | 0.35 | 0.07 | 0.799 | O 77% |
| 117 | 10.44 to 10.58 | 0.37 | 0.08 | 0.795 | O 77% |
| 118 | 10.55 to 10.73 | 0.40 | 0.20 | 0.790 | O 79% |
| 119 | 10.62 to 10.91 | 0.42 | 0.19 | 0.785 | O 80% |
| 120 | 11.02 to 11.12 | 0.41 | 0.21 | 0.775 | O 79% |
| 121 | 11.28 to 11.66 | 0.52 | 0.02 | 0.759 | O 92% |
| 122 | 11.64 to 11.87 | 0.52 | 0.06 | 0.751 | O 92% |
| 123 | 11.85 to 12.00 | 0.58 | 0.05 | 0.744 | O 89% |
| 124 | 11.99 to 12.49 | 0.43 | 0.06 | 0.732 | O 88% |
| 125 | 12.90 to 12.96 | 0.36 | 0.06 | 0.708 | O 75% |
| 126 | 13.06 to 13.11 | 0.39 | 0.18 | 0.703 | O 75% |
| 127 | 13.25 to 13.35 | 0.18 | 0.06 | 0.695 | O 79% |
| 128 | 13.32 to 13.48 | 0.42 | 0.11 | 0.691 | O 72% |
| 129 | 13.91 to 14.11 | 0.45 | 0.25 | 0.668 | O 85% |
| 130 | 14.11 to 14.61 | 0.72 | 0.31 | 0.656 | O 81% |
| 131 | 14.23 to 15.06 | 0.73 | 0.12 | 0.644 | O 81% |
| 132 | 14.29 to 15.29 | 0.64 | 0.09 | 0.640 | O 81% |
| 133 | 15.01 to 15.44 | 0.67 | 0.04 | 0.626 | O 71% |
| 134 | 15.48 to 15.64 | 0.69 | 0.03 | 0.612 | O 74% |
| 135 | 15.72 to 16.09 | 0.64 | 0.04 | 0.597 | O 71% |
| 136 | 15.82 to 16.13 | 0.65 | 0.06 | 0.595 | O 69% |
| 137 | 16.14 to 16.24 | 0.57 | 0.02 | 0.588 | O 73% |
| 138 | 16.17 to 16.41 | 0.53 | 0.03 | 0.584 | O 80% |
| 139 | 16.43 to 16.64 | 0.58 | 0.02 | 0.576 | O 74% |
| 140 | 16.63 to 16.85 | 0.51 | 0.02 | 0.568 | O 86% |
| 141 | 16.80 to 16.90 | 0.65 | 0.02 | 0.563 | O 71% |
| 142 | 16.94 to 17.10 | 0.49 | 0.13 | 0.557 | O 79% |
| 143 | 17.05 to 17.21 | 0.55 | 0.04 | 0.554 | O 72% |
| 144 | 17.14 to 17.27 | 0.52 | 0.05 | 0.551 | O 73% |
| 145 | 17.26 to 17.49 | 0.48 | 0.08 | 0.546 | O 79% |
| 146 | 17.35 to 17.59 | 0.40 | 0.06 | 0.543 | O 82% |
| 147 | 17.40 to 17.96 | 0.29 | 0.07 | 0.536 | O 87% |
| 148 | 18.56 to 18.89 | 0.57 | 0.01 | 0.497 | O 75% |
| 149 | 20.53 to 20.89 | 0.18 | 0.04 | 0.429 | O 89% |
| 150 | 21.08 to 21.21 | 0.27 | 0.06 | 0.416 | O 86% |
| 151 | 21.14 to 21.29 | 0.27 | 0.04 | 0.414 | O 86% |
| 152 | 21.32 to 21.43 | 0.32 | 0.03 | 0.409 | O 86% |
| 153 | 21.77 to 21.98 | 0.25 | 0.01 | 0.394 | O 86% |
| 154 | 21.96 to 22.10 | 0.33 | 0.01 | 0.389 | O 86% |
| 155 | 22.18 to 22.55 | 0.29 | 0.03 | 0.377 | O 87% |
| 156 | 22.44 to 22.78 | 0.27 | 0.08 | 0.371 | O 87% |
| 157 | 22.94 to 23.04 | 0.40 | 0.11 | 0.360 | O 87% |
| 158 | 23.03 to 23.19 | 0.24 | 0.03 | 0.356 | O 88% |
| 159 | 23.09 to 23.37 | 0.26 | 0.05 | 0.353 | O 88% |
| 160 | 23.18 to 23.56 | 0.28 | 0.07 | 0.348 | O 88% |
| 161 | 23.54 to 23.71 | 0.23 | 0.04 | 0.342 | O 88% |
| 162 | 23.72 to 23.82 | 0.22 | 0.04 | 0.338 | O 88% |
| 163 | 23.81 to 23.92 | 0.22 | 0.05 | 0.335 | O 88% |
| 164 | 23.88 to 24.07 | 0.27 | 0.06 | 0.332 | O 87% |
| 165 | 24.01 to 24.15 | 0.22 | 0.05 | 0.329 | O 89% |
| 166 | 24.19 to 24.30 | 0.18 | 0.01 | 0.324 | O 88% |
| 167 | 24.32 to 24.55 | 0.19 | 0.01 | 0.319 | O 88% |
| 168 | 24.73 to 24.78 | 0.19 | 0.01 | 0.311 | O 89% |
| 169 | 24.86 to 25.22 | 0.17 | 0.06 | 0.302 | O 89% |
| 170 | 25.25 to 25.41 | 0.18 | 0.04 | 0.296 | O 90% |
| 171 | 25.31 to 25.85 | 0.12 | 0.02 | 0.289 | O 91% |
| 172 | 25.74 to 25.95 | 0.06 | 0.01 | 0.283 | O 93% |
| 173 | 25.90 to 26.04 | 0.02 | 0.02 | 0.279 | O 92% |
| 174 | 26.23 to 26.31 | −0.01 | 0.01 | 0.272 | O 94% |
| 175 | 26.27 to 26.44 | 0.03 | 0.10 | 0.270 | O 93% |
| 176 | 26.45 to 26.55 | 0.05 | 0.06 | 0.267 | O 93% |
| 177 | 26.68 to 26.81 | 0.05 | 0.02 | 0.261 | O 94% |
| 178 | 26.79 to 26.89 | 0.08 | 0.01 | 0.259 | O 93% |
| 179 | 26.91 to 26.97 | 0.09 | 0.01 | 0.256 | O 94% |
| 180 | 26.99 to 27.28 | 0.18 | 0.04 | 0.251 | O 95% |

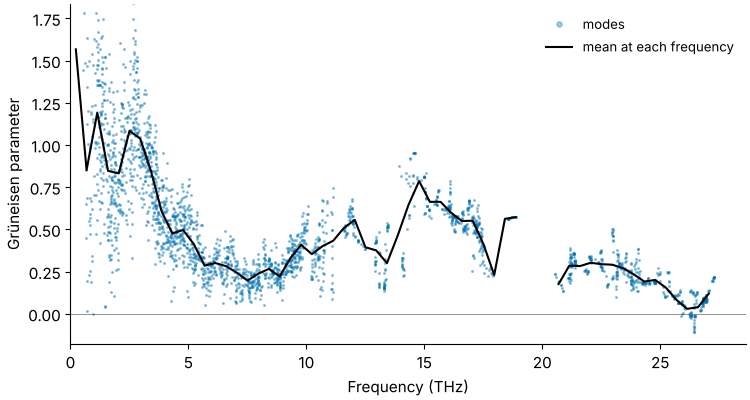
The volume Grüneisen parameters of 2,500 modes of S9 picked at random from the mesh, of which 25 lie outside the plot. A positive one softens as the crystal swells. Modes with a negative one hold 0.8% of the heat capacity at 300 K.

#### Expansion to first order

Warming at a fixed cell builds up a thermal pressure, positive in compression, whose slope with temperature is Σ c·γᵢ/V over the modes, where c is a mode's heat capacity. Letting the cell yield turns that into α = S·Σ c·γ/V. At 300 K, Cv = 2.3299 k per atom and V = 16.714 Å³ per atom, so Cv/V = 1.9246 MPa/K.

| Direction | γ, weighted by heat capacity | Thermal pressure's slope (MPa/K) | α (10⁻⁶/K) |
| --- | --- | --- | --- |
| xx | 0.702 | 1.352 | 19.84 |
| yy | 0.646 | 1.244 | 12.46 |
| zz | 0.349 | 0.672 | −4.02 |
| yz | −0.149 | −0.287 | −15.33 |
| xz | −0.039 | −0.076 | −5.11 |
| xy | −0.084 | −0.161 | −11.82 |

The first three add up to a volume coefficient of 28.3×10⁻⁶/K, and the shears are engineering strains. The tensor's principal values are −7.8, 12.9, 23.2×10⁻⁶/K. Zero-point motion alone swells the static cell by 0.54% in volume. The heat capacity at constant pressure adds T·V·α·C·α, which is 0.0168 k per atom at 300 K.

| T (K) | γ = αBV/Cv | α along a (10⁻⁶/K) | along b | along c | α volume | Volume over the static one (%) | Cp (J/(K mol of atoms)) |
| --- | --- | --- | --- | --- | --- | --- | --- |
| 30 | 0.969 | 5.92 | 3.76 | −1.55 | 7.39 | 0.552 | 2.907 |
| 40 | 0.913 | 7.96 | 5.23 | −1.97 | 10.24 | 0.561 | 4.274 |
| 50 | 0.862 | 9.53 | 6.38 | −2.15 | 12.57 | 0.572 | 5.559 |
| 75 | 0.762 | 12.14 | 8.34 | −2.27 | 16.65 | 0.609 | 8.338 |
| 100 | 0.698 | 13.91 | 9.60 | −2.38 | 19.32 | 0.654 | 10.570 |
| 125 | 0.657 | 15.30 | 10.49 | −2.50 | 21.31 | 0.705 | 12.383 |
| 150 | 0.630 | 16.43 | 11.17 | −2.59 | 22.90 | 0.761 | 13.891 |
| 200 | 0.595 | 18.08 | 12.15 | −2.62 | 25.32 | 0.882 | 16.289 |
| 250 | 0.572 | 19.15 | 12.82 | −2.52 | 27.04 | 1.013 | 18.112 |
| 300 | 0.556 | 19.85 | 13.29 | −2.38 | 28.29 | 1.151 | 19.512 |
| 350 | 0.544 | 20.33 | 13.64 | −2.24 | 29.19 | 1.295 | 20.590 |
| 400 | 0.536 | 20.66 | 13.89 | −2.12 | 29.87 | 1.443 | 21.427 |
| 450 | 0.529 | 20.91 | 14.08 | −2.01 | 30.38 | 1.593 | 22.082 |
| 500 | 0.524 | 21.08 | 14.22 | −1.92 | 30.77 | 1.746 | 22.602 |
| 600 | 0.518 | 21.32 | 14.42 | −1.79 | 31.31 | 2.057 | 23.362 |
| 700 | 0.513 | 21.47 | 14.55 | −1.70 | 31.66 | 2.372 | 23.883 |
| 800 | 0.510 | 21.57 | 14.64 | −1.64 | 31.90 | 2.690 | 24.260 |
| 900 | 0.508 | 21.64 | 14.70 | −1.59 | 32.07 | 3.010 | 24.546 |
| 1000 | 0.507 | 21.69 | 14.75 | −1.55 | 32.20 | 3.331 | 24.772 |

Under 30 K the mesh is too coarse for the few modes that count.

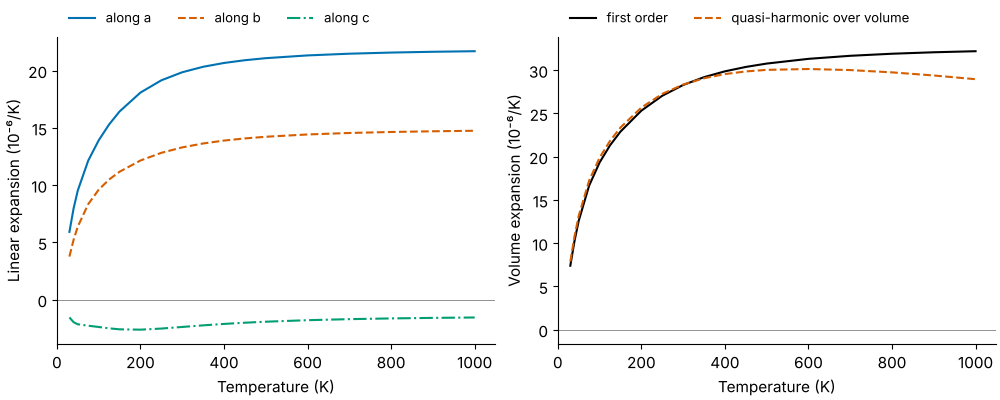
The coefficients of thermal expansion of S9, along the conventional cell's axes to first order (left) and of its volume (right). The quasi-harmonic curve ends where its least free energy leaves the volumes in the fit, or at 1,000 K.

#### The quasi-harmonic approximation over volume

At each of these volumes the cell's shape and the atoms were relaxed in the static potential, and the phonons were calculated again. Energies are in meV per atom, the static one being measured from the static minimum.

| Change (%) | Volume (Å³/atom) | Static energy | Static pressure (GPa) | Lowest mode (THz) | Mean (THz) | Phonons' free energy at 0 K | 300 K | 600 K | 900 K | In the fit |
| --- | --- | --- | --- | --- | --- | --- | --- | --- | --- | --- |
| 0.0 | 16.714 | 0.00 | 0.000 | 0.15 | 10.088 | 62.58 | 20.97 | −84.00 | −225.81 | yes |
| 1.0 | 16.881 | 0.19 | −0.360 | 0.15 | 10.050 | 62.34 | 20.38 | −85.07 | −227.39 | yes |
| 2.0 | 17.048 | 0.75 | −0.694 | 0.14 | 10.013 | 62.12 | 19.81 | −86.12 | −228.94 | yes |
| 3.5 | 17.299 | 2.18 | −1.125 | 0.13 | 9.973 | 61.87 | 19.33 | −86.97 | −230.19 | yes |
| 5.0 | 17.550 | 4.24 | −1.489 | 0.13 | 9.937 | 61.64 | 18.79 | −87.96 | −231.64 | yes |
| 7.0 | 17.884 | 7.76 | −1.880 | 0.12 | 9.903 | 61.43 | 18.32 | −88.80 | −232.88 | yes |
| 9.5 | 18.302 | 13.20 | −2.264 | 0.11 | 9.859 | 61.16 | 17.58 | −90.19 | −234.93 | yes |

The scan's 2 volumes below the static one aren't shown, and the fit uses 1 of them.

Modes that are imaginary or under 0.1 THz are left out of the sums, and take their entropy with them. So the fit uses the longest run of volumes round the static one in which a real lowest mode keeps a third of its frequency, the share that is left out changes by under 0.05%, the cell relaxed, and the results lie on smooth curves.

The static energy is fitted by a third-order Birch–Murnaghan curve, which gives the calculated pressures within 0.01 GPa, and the phonons' free energy by a parabola, which misses it at 300 K by at most 0.148 meV per atom. Their sum F is least at the equilibrium volume. There B = V·∂²F/∂V², α = (∂s/∂V)/B with s the entropy, and Cp = Cv + T·V·B·α².

| T (K) | Volume (Å³/atom) | B (GPa) | α volume (10⁻⁶/K) | The same to first order | Cp (J/(K mol of atoms)) |
| --- | --- | --- | --- | --- | --- |
| 0 | 16.8049 | 38.0 | 0.0 | 0.0 | 0.000 |
| 50 | 16.8097 | 37.9 | 13.1 | 12.6 | 5.595 |
| 75 | 16.8163 | 37.9 | 17.2 | 16.7 | 8.368 |
| 100 | 16.8242 | 37.8 | 19.9 | 19.3 | 10.594 |
| 125 | 16.8330 | 37.7 | 21.8 | 21.3 | 12.401 |
| 150 | 16.8426 | 37.7 | 23.4 | 22.9 | 13.904 |
| 200 | 16.8632 | 37.5 | 25.7 | 25.3 | 16.293 |
| 250 | 16.8856 | 37.4 | 27.3 | 27.0 | 18.105 |
| 300 | 16.9093 | 37.2 | 28.3 | 28.3 | 19.493 |
| 350 | 16.9334 | 37.1 | 29.1 | 29.2 | 20.558 |
| 400 | 16.9584 | 36.9 | 29.6 | 29.9 | 21.380 |
| 450 | 16.9835 | 36.8 | 29.9 | 30.4 | 22.021 |
| 500 | 17.0089 | 36.6 | 30.0 | 30.8 | 22.525 |
| 600 | 17.0602 | 36.4 | 30.1 | 31.3 | 23.255 |
| 700 | 17.1116 | 36.2 | 30.0 | 31.7 | 23.742 |
| 800 | 17.1629 | 36.0 | 29.7 | 31.9 | 24.084 |
| 900 | 17.2138 | 35.9 | 29.4 | 32.1 | 24.332 |
| 1000 | 17.2638 | 35.8 | 29.0 | 32.2 | 24.519 |

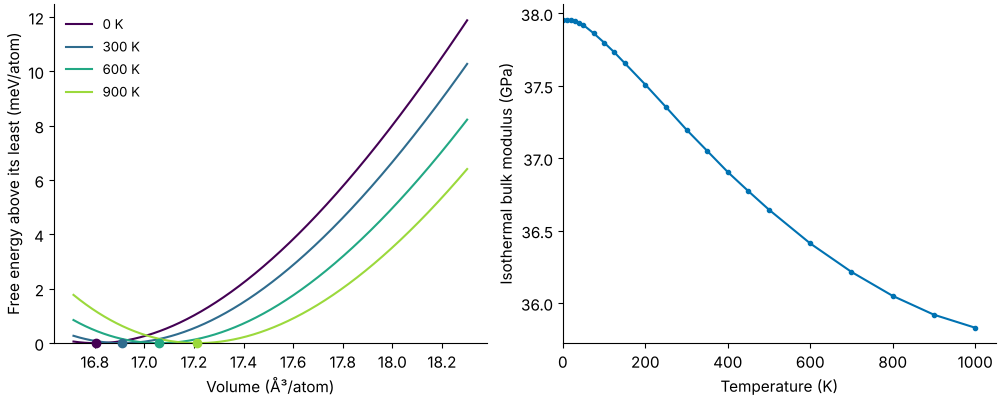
The fitted quasi-harmonic free energy of S9 against volume, each curve measured from its own lowest value, with a dot on each minimum that lies inside the range (left). The bulk modulus is the curvature at the minimum (right). Volumes below the static one aren't shown.

#### Error bars

The first-order calculation was repeated with a supercell of 240 atoms, a mesh of 10×4×2 and strains of ±1.0%. Its lowest mode is 0.28i THz. At 300 K the two runs give the following.

| Run | α along a (10⁻⁶/K) | along b | along c | α volume | γ = αBV/Cv | Static B (GPa) | Cp (J/(K mol of atoms)) | Entropy (J/(K mol of atoms)) |
| --- | --- | --- | --- | --- | --- | --- | --- | --- |
| Main | 19.85 | 13.29 | −2.38 | 28.29 | 0.56 | 37.82 | 19.51 | 25.69 |
| Repeated | 15.85 | 12.00 | 3.99 | 29.69 | 0.59 | 38.02 | 19.48 | 25.69 |

The fit over volume was repeated without an outer volume.

| Fit | B (GPa) | α volume (10⁻⁶/K) |
| --- | --- | --- |
| All volumes | 37.20 | 28.34 |
| Without the smallest | 37.46 | 30.02 |
| Without the largest | 38.36 | 28.46 |

The potential was tested against r²SCAN+rVV10 in a cell of 60 atoms of S9, at rest and with every atom moved at random by about 0.06 Å along each axis, one way and then the opposite way. The part of the forces that changes sign is harmonic, and the part that keeps its sign is anharmonic.

| Part | DFT's rms force (eV/Å) | The potential's over DFT's, by least squares | Rms miss |
| --- | --- | --- | --- |
| Harmonic | 1.6612 | 0.97 | 6% |
| Anharmonic | 0.5373 | 0.95 | 6% |

Scaling each set of constants to match DFT gives a further row. The expansion goes as the cubic constants over the square of the harmonic ones, γ as their plain ratio, B as the harmonic ones, and the entropy as −1.5R times their logarithm.

| Value | Source | Arithmetic | Change |
| --- | --- | --- | --- |
| Volume expansion, first order (10⁻⁶/K) | supercell, mesh and strain | 29.69 − 28.29 | 1.40 |
| Volume expansion, first order (10⁻⁶/K) | the two theories | 28.34 − 28.29 | 0.05 |
| Volume expansion, first order (10⁻⁶/K) | the overall force ratio to DFT | 28.29 × (0.97²/0.95 − 1) | −0.27 |
| Volume expansion, quasi-harmonic over volume (10⁻⁶/K) | the two theories | 28.29 − 28.34 | −0.05 |
| Volume expansion, quasi-harmonic over volume (10⁻⁶/K) | the fit's range | 30.02 − 28.34 | 1.68 |
| Volume expansion, quasi-harmonic over volume (10⁻⁶/K) | the overall force ratio to DFT | 28.34 × (0.97²/0.95 − 1) | −0.27 |
| Grüneisen parameter, αBV/Cv | supercell, mesh and strain | 0.59 − 0.56 | 0.03 |
| Grüneisen parameter, αBV/Cv | the two theories | 0.05 × 0.0197, which is BV/Cv in 10⁶ K | 0.00 |
| Grüneisen parameter, αBV/Cv | the overall force ratio to DFT | 0.56 × (0.97/0.95 − 1) | 0.01 |
| Cp (J/(K mol of atoms)) | supercell, mesh and strain | 19.48 − 19.51 | −0.03 |
| Cp (J/(K mol of atoms)) | the expansion's bar | 2 × 1.43/43.89 × 0.14, which is Cp − Cv; 43.89 is the sum of the principal expansions without their signs | 0.01 |
| Vibrational entropy (J/(K mol of atoms)) | supercell, mesh and strain | 25.69 − 25.69 | 0.00 |
| Vibrational entropy (J/(K mol of atoms)) | the overall force ratio to DFT | 1.5R × ln 0.97 | −0.38 |
| Static bulk modulus (GPa) | supercell, mesh and strain | 38.02 − 37.82 | 0.20 |
| Static bulk modulus (GPa) | the overall force ratio to DFT | 37.82 × (1/0.97 − 1) | 1.17 |
| Bulk modulus, quasi-harmonic over volume (GPa) | the fit's range | 38.36 − 37.20 | 1.16 |
| Bulk modulus, quasi-harmonic over volume (GPa) | the overall force ratio to DFT | 37.20 × (1/0.97 − 1) | 1.15 |

A value's bar is the root of the sum of the squares of its changes, and at least one in the last place that is printed.

### The polymorph's values

| At 300 K | Value | Error bar | The bar covers |
| --- | --- | --- | --- |
| Volume expansion, first order (10⁻⁶/K) | 28.3 | ±1.4 | supercell, mesh and strain; the two theories; the overall force ratio to DFT |
| Volume expansion, quasi-harmonic over volume (10⁻⁶/K) | 28.3 | ±1.7 | the two theories; the fit's range; the overall force ratio to DFT |
| Grüneisen parameter, αBV/Cv | 0.56 | ±0.03 | supercell, mesh and strain; the two theories; the overall force ratio to DFT |
| Cp (J/(K mol of atoms)) | 19.51 | ±0.03 | supercell, mesh and strain; the expansion's bar |
| Vibrational entropy (J/(K mol of atoms)) | 25.69 | ±0.38 | supercell, mesh and strain; the overall force ratio to DFT |
| Static bulk modulus (GPa) | 37.8 | ±1.2 | supercell, mesh and strain; the overall force ratio to DFT |
| Bulk modulus, quasi-harmonic over volume (GPa) | 37.2 | ±1.6 | the fit's range; the overall force ratio to DFT |
| Cp (J/(g K)) | 0.296 | ±0.001 | supercell, mesh and strain; the expansion's bar |
| Debye temperature of the hot limit, from the mean square frequency (K) | 794 | not calculated | nothing |

The linear expansion of S9 at 300 K, to first order and in 10⁻⁶/K, is:

| Run | Along a | Along b | Along c | Least principal value | Middle | Greatest |
| --- | --- | --- | --- | --- | --- | --- |
| Main | 19.9 | 13.3 | −2.4 | −7.8 | 12.9 | 23.2 |
| Repeated with other settings | 15.8 | 12.0 | 4.0 | −2.6 | 14.2 | 18.2 |

No bar covers anharmonicity beyond the quasi-harmonic level or the functional's error. The test against DFT enters only as overall ratios of the forces in a fixed cell, and strains nothing, so the potential's error can be far over these bars, most of all in the bulk modulus. For these phonons DFT's structure of S9 was relaxed afresh in PET-MAD, which changed it by −1.2% in volume and up to 0.59 Å in an atom's place. The phonons are those of the result, which can differ from the search's structure too. No separate long-range electric term is added to the phonons, so the splitting of longitudinal from transverse optical modes is missing at Γ and rough near it. Values above room temperature assume that the phase survives. The electrons' heat capacity is left out.



## Thermal conductivity of the lattice of polymorph S9

The potential here is PET-MAD (pet-mad-s v1.6.0), an open one that learned r²SCAN and covers these elements. It has no spin–orbit coupling, and no bar covers that. Po is given a mass of 208.98, and the heat and damage of radioactive decay are left out.

Phonons carry heat in two ways. Each mode travels as a particle until it is scattered, which gives κ = Σ c·v·v·τ/V from its heat capacity c, group velocity v and lifetime τ. Where branches lie closer together than their widths, heat also passes between them like a wave. That second part, the coherence, comes from the terms of the Green–Kubo formula that join two different branches at one wave vector, each weighted by a Lorentzian of their difference in frequency with the sum of their widths. It is negligible in simple crystals, but its share grows with temperature, and it can dominate in large or soft cells. Both need the modes' widths, and so the cubic part of the energy.

### Polymorph S9

The structure (60 atoms in the primitive cell) is at rest in the potential, and its harmonic constants come from a supercell of 420 atoms.

#### How anharmonic it is

Six supercells were drawn at each temperature from the harmonic phonons' own distribution of displacements, with zero-point motion and without modes under 0.3 THz. The measure is the rms of the force that the harmonic constants miss, over the rms of the whole force. Perturbation theory is taken here to be rough where that passes 0.4.

| T (K) | All atoms | O | Ge | Po |
| --- | --- | --- | --- | --- |
| 100 | 0.184 | 0.176 | 0.191 | 0.206 |
| 300 | 0.257 | 0.254 | 0.248 | 0.305 |
| 600 | 0.346 | 0.363 | 0.309 | 0.372 |

#### Third-order force constants

Each atom of the primitive cell was moved by ±0.03 Å along each axis, together with each atom within 5.78 Å of it, in a supercell of 180 atoms. That took 107,640 supercells. From the force F on a third atom, Φ = −[F(+,+) − F(+,−) − F(−,+) + F(−,−)]/(4h²), where h is the step. The constants were kept for the 76,854 ordered sets of three atoms, the first in the primitive cell, that all lie within that range of one another. They should not depend on the order of the three, and averaging over the orders changed them by 0.25%. They should also sum to zero over any one atom, since moving the whole crystal costs nothing. The cut-off breaks that rule slightly, and restoring it changed them by 0.81%.

#### Widths

A mode decays into two others, or merges with one, at a rate given by the golden rule, and its width is that rate over 2π. The sum runs over a mesh of 96 wave vectors, of which 50 are distinct, with tetrahedra for the conservation of energy. Natural isotopes add a width that doesn't depend on temperature. Widths here are full widths in THz, and a lifetime is τ = 1/(2π × width). These are the optical modes at Γ. The rule fails for a mode that is wider than its frequency, and overstates the isotopes' width in a flat branch. No separate long-range electric term is added to the phonons, so the splitting of longitudinal from transverse optical modes is missing at Γ and rough near it.

| Mode | THz | Width at 100 K | 300 K | 600 K | From isotopes | Lifetime at 300 K (ps) |
| --- | --- | --- | --- | --- | --- | --- |
| 4 | 0.64 | 0.0143 | 0.0464 | 0.0936 | 0.0000 | 3.43 |
| 5 | 0.69 | 0.0274 | 0.0899 | 0.1817 | 0.0000 | 1.77 |
| 6 | 0.85 | 0.0134 | 0.0446 | 0.0905 | 0.0000 | 3.57 |
| 7 | 0.94 | 0.0136 | 0.0451 | 0.0914 | 0.0000 | 3.53 |
| 8 | 1.08 | 0.0153 | 0.0517 | 0.1051 | 0.0000 | 3.08 |
| 9 | 1.12 | 0.0274 | 0.0926 | 0.1879 | 0.0000 | 1.72 |
| 10 | 1.16 | 0.0218 | 0.0717 | 0.1451 | 0.0000 | 2.22 |
| 11 | 1.21 | 0.0193 | 0.0630 | 0.1273 | 0.0000 | 2.53 |
| 12 | 1.26 | 0.0120 | 0.0403 | 0.0821 | 0.0000 | 3.95 |
| 13 | 1.32 | 0.0189 | 0.0642 | 0.1306 | 0.0000 | 2.48 |
| 14 | 1.39 | 0.0230 | 0.0758 | 0.1538 | 0.0000 | 2.10 |
| 15 | 1.49 | 0.0354 | 0.1164 | 0.2357 | 0.0000 | 1.37 |
| 16 | 1.51 | 0.0194 | 0.0643 | 0.1302 | 0.0001 | 2.47 |
| 17 | 1.72 | 0.0328 | 0.1102 | 0.2237 | 0.0001 | 1.44 |
| 18 | 1.74 | 0.0457 | 0.1467 | 0.2959 | 0.0001 | 1.08 |
| 19 | 1.79 | 0.0285 | 0.0946 | 0.1916 | 0.0001 | 1.68 |
| 20 | 1.81 | 0.0272 | 0.0911 | 0.1851 | 0.0001 | 1.75 |
| 21 | 1.87 | 0.0233 | 0.0761 | 0.1541 | 0.0000 | 2.09 |
| 22 | 1.92 | 0.0223 | 0.0734 | 0.1485 | 0.0000 | 2.17 |
| 23 | 2.02 | 0.1109 | 0.3719 | 0.7534 | 0.0001 | 0.428 |
| 24 | 2.10 | 0.0550 | 0.1858 | 0.3771 | 0.0002 | 0.856 |
| 25 | 2.20 | 0.0306 | 0.1031 | 0.2097 | 0.0003 | 1.54 |
| 26 | 2.29 | 0.0300 | 0.1025 | 0.2089 | 0.0004 | 1.55 |
| 27 | 2.32 | 0.0698 | 0.2306 | 0.4668 | 0.0003 | 0.689 |
| 28 | 2.40 | 0.0242 | 0.0814 | 0.1659 | 0.0003 | 1.95 |
| 29 | 2.46 | 0.0547 | 0.1792 | 0.3631 | 0.0002 | 0.887 |
| 30 | 2.58 | 0.0574 | 0.1854 | 0.3746 | 0.0002 | 0.858 |
| 31 | 2.66 | 0.0320 | 0.1020 | 0.2058 | 0.0002 | 1.56 |
| 32 | 2.70 | 0.0455 | 0.1457 | 0.2938 | 0.0001 | 1.09 |
| 33 | 2.78 | 0.0260 | 0.0851 | 0.1726 | 0.0004 | 1.86 |
| 34 | 2.84 | 0.0281 | 0.0926 | 0.1880 | 0.0005 | 1.71 |
| 35 | 2.93 | 0.0615 | 0.2049 | 0.4161 | 0.0003 | 0.776 |
| 36 | 2.97 | 0.0462 | 0.1488 | 0.3009 | 0.0001 | 1.07 |
| 37 | 3.01 | 0.1331 | 0.4265 | 0.8609 | 0.0002 | 0.373 |
| 38 | 3.04 | 0.0919 | 0.3008 | 0.6096 | 0.0002 | 0.529 |
| 39 | 3.07 | 0.0936 | 0.2982 | 0.6015 | 0.0001 | 0.534 |
| 40 | 3.16 | 0.0891 | 0.2887 | 0.5839 | 0.0002 | 0.551 |
| 41 | 3.22 | 0.0408 | 0.1334 | 0.2708 | 0.0003 | 1.19 |
| 42 | 3.28 | 0.0410 | 0.1342 | 0.2724 | 0.0002 | 1.18 |
| 43 | 3.36 | 0.1550 | 0.5026 | 1.0161 | 0.0002 | 0.317 |
| 44 | 3.54 | 0.0713 | 0.2264 | 0.4567 | 0.0001 | 0.703 |
| 45 | 3.57 | 0.1562 | 0.4823 | 0.9702 | 0.0006 | 0.330 |
| 46 | 3.62 | 0.0433 | 0.1359 | 0.2742 | 0.0001 | 1.17 |
| 47 | 3.65 | 0.0610 | 0.1983 | 0.4021 | 0.0001 | 0.802 |
| 48 | 3.70 | 0.0954 | 0.3119 | 0.6318 | 0.0002 | 0.510 |
| 49 | 3.79 | 0.1064 | 0.3337 | 0.6728 | 0.0001 | 0.477 |
| 50 | 3.91 | 0.0500 | 0.1650 | 0.3353 | 0.0002 | 0.963 |
| 51 | 3.98 | 0.0880 | 0.2851 | 0.5777 | 0.0004 | 0.557 |
| 52 | 4.03 | 0.0465 | 0.1541 | 0.3137 | 0.0005 | 1.03 |
| 53 | 4.13 | 0.1680 | 0.5270 | 1.0615 | 0.0004 | 0.302 |
| 54 | 4.19 | 0.0539 | 0.1680 | 0.3383 | 0.0002 | 0.946 |
| 55 | 4.26 | 0.1308 | 0.4127 | 0.8326 | 0.0004 | 0.385 |
| 56 | 4.28 | 0.0559 | 0.1883 | 0.3839 | 0.0002 | 0.844 |
| 57 | 4.33 | 0.0587 | 0.1821 | 0.3668 | 0.0002 | 0.873 |
| 58 | 4.39 | 0.0890 | 0.2829 | 0.5718 | 0.0003 | 0.562 |
| 59 | 4.49 | 0.2522 | 0.7727 | 1.5528 | 0.0006 | 0.206 |
| 60 | 4.56 | 0.0489 | 0.1651 | 0.3377 | 0.0010 | 0.958 |
| 61 | 4.64 | 0.0657 | 0.2156 | 0.4384 | 0.0005 | 0.737 |
| 62 | 4.69 | 0.0559 | 0.1902 | 0.3894 | 0.0006 | 0.835 |
| 63 | 4.76 | 0.1218 | 0.3833 | 0.7745 | 0.0016 | 0.413 |
| 64 | 4.80 | 0.0603 | 0.1973 | 0.4013 | 0.0013 | 0.801 |
| 65 | 4.96 | 0.0528 | 0.1769 | 0.3611 | 0.0027 | 0.886 |
| 66 | 5.07 | 0.2506 | 0.7509 | 1.5065 | 0.0005 | 0.212 |
| 67 | 5.14 | 0.0844 | 0.2687 | 0.5448 | 0.0011 | 0.590 |
| 68 | 5.25 | 0.1567 | 0.4841 | 0.9762 | 0.0018 | 0.328 |
| 69 | 5.34 | 0.0975 | 0.3104 | 0.6302 | 0.0017 | 0.510 |
| 70 | 5.39 | 0.0670 | 0.2164 | 0.4403 | 0.0002 | 0.735 |
| 71 | 5.50 | 0.1778 | 0.5364 | 1.0793 | 0.0001 | 0.297 |
| 72 | 5.51 | 0.2421 | 0.7225 | 1.4503 | 0.0003 | 0.220 |
| 73 | 5.70 | 0.0692 | 0.2226 | 0.4527 | 0.0020 | 0.709 |
| 74 | 5.72 | 0.0551 | 0.1751 | 0.3561 | 0.0017 | 0.900 |
| 75 | 5.81 | 0.0756 | 0.2412 | 0.4898 | 0.0012 | 0.657 |
| 76 | 5.94 | 0.0912 | 0.2960 | 0.6026 | 0.0021 | 0.534 |
| 77 | 6.02 | 0.0865 | 0.2724 | 0.5525 | 0.0007 | 0.583 |
| 78 | 6.28 | 0.0684 | 0.2227 | 0.4543 | 0.0005 | 0.713 |
| 79 | 6.37 | 0.1454 | 0.4355 | 0.8785 | 0.0008 | 0.365 |
| 80 | 6.46 | 0.1251 | 0.3872 | 0.7872 | 0.0020 | 0.409 |
| 81 | 6.56 | 0.0646 | 0.2117 | 0.4351 | 0.0002 | 0.751 |
| 82 | 6.73 | 0.1049 | 0.3184 | 0.6446 | 0.0110 | 0.483 |
| 83 | 6.86 | 0.0700 | 0.2291 | 0.4705 | 0.0048 | 0.681 |
| 84 | 6.99 | 0.0784 | 0.2588 | 0.5315 | 0.0009 | 0.613 |
| 85 | 7.05 | 0.0816 | 0.2699 | 0.5560 | 0.0054 | 0.578 |
| 86 | 7.14 | 0.0931 | 0.2847 | 0.5774 | 0.0056 | 0.548 |
| 87 | 7.26 | 0.1836 | 0.5425 | 1.0936 | 0.0061 | 0.290 |
| 88 | 7.39 | 0.0907 | 0.3009 | 0.6233 | 0.0017 | 0.526 |
| 89 | 7.47 | 0.0681 | 0.2131 | 0.4367 | 0.0045 | 0.732 |
| 90 | 7.49 | 0.0617 | 0.2116 | 0.4392 | 0.0019 | 0.745 |
| 91 | 7.56 | 0.0814 | 0.2585 | 0.5294 | 0.0029 | 0.609 |
| 92 | 7.86 | 0.0819 | 0.2618 | 0.5397 | 0.0054 | 0.596 |
| 93 | 8.00 | 0.0798 | 0.2645 | 0.5493 | 0.0054 | 0.589 |
| 94 | 8.07 | 0.0766 | 0.2641 | 0.5478 | 0.0020 | 0.598 |
| 95 | 8.18 | 0.1016 | 0.2969 | 0.6009 | 0.0060 | 0.526 |
| 96 | 8.27 | 0.0907 | 0.2955 | 0.6088 | 0.0036 | 0.532 |
| 97 | 8.36 | 0.0838 | 0.2541 | 0.5161 | 0.0081 | 0.607 |
| 98 | 8.49 | 0.0815 | 0.2475 | 0.5041 | 0.0219 | 0.591 |
| 99 | 8.68 | 0.0803 | 0.2526 | 0.5221 | 0.0194 | 0.585 |
| 100 | 8.78 | 0.0837 | 0.2655 | 0.5489 | 0.0105 | 0.577 |
| 101 | 8.80 | 0.1150 | 0.3432 | 0.6993 | 0.0092 | 0.452 |
| 102 | 8.85 | 0.0571 | 0.1846 | 0.3852 | 0.0016 | 0.855 |
| 103 | 8.97 | 0.0580 | 0.2024 | 0.4290 | 0.0129 | 0.740 |
| 104 | 9.09 | 0.0818 | 0.2865 | 0.5974 | 0.0039 | 0.548 |
| 105 | 9.18 | 0.0918 | 0.2664 | 0.5424 | 0.0087 | 0.579 |
| 106 | 9.26 | 0.0916 | 0.2817 | 0.5828 | 0.0055 | 0.554 |
| 107 | 9.33 | 0.0793 | 0.2573 | 0.5336 | 0.0014 | 0.615 |
| 108 | 9.41 | 0.0930 | 0.2842 | 0.5808 | 0.0110 | 0.539 |
| 109 | 9.46 | 0.0704 | 0.2073 | 0.4246 | 0.0212 | 0.697 |
| 110 | 9.53 | 0.0876 | 0.2552 | 0.5189 | 0.0041 | 0.614 |
| 111 | 9.55 | 0.0980 | 0.3089 | 0.6402 | 0.0025 | 0.511 |
| 112 | 9.63 | 0.1080 | 0.3121 | 0.6320 | 0.0034 | 0.504 |
| 113 | 9.82 | 0.0999 | 0.2730 | 0.5478 | 0.0054 | 0.572 |
| 114 | 9.91 | 0.0918 | 0.2593 | 0.5255 | 0.0053 | 0.601 |
| 115 | 10.23 | 0.1181 | 0.3615 | 0.7472 | 0.0171 | 0.420 |
| 116 | 10.42 | 0.1297 | 0.3674 | 0.7438 | 0.0014 | 0.432 |
| 117 | 10.46 | 0.1906 | 0.5172 | 1.0355 | 0.0002 | 0.308 |
| 118 | 10.57 | 0.1548 | 0.4771 | 1.0077 | 0.0016 | 0.332 |
| 119 | 10.62 | 0.1703 | 0.4263 | 0.8443 | 0.0055 | 0.369 |
| 120 | 11.10 | 0.1417 | 0.3711 | 0.7493 | 0.0387 | 0.388 |
| 121 | 11.27 | 0.1555 | 0.4111 | 0.8274 | 0.0001 | 0.387 |
| 122 | 11.82 | 0.1324 | 0.3428 | 0.6933 | 0.0109 | 0.450 |
| 123 | 11.95 | 0.1229 | 0.3608 | 0.7717 | 0.0072 | 0.432 |
| 124 | 12.04 | 0.1572 | 0.4315 | 0.8978 | 0.0015 | 0.368 |
| 125 | 12.90 | 0.2562 | 0.5679 | 1.1052 | 0.0000 | 0.280 |
| 126 | 13.11 | 0.1538 | 0.3628 | 0.7202 | 0.0000 | 0.439 |
| 127 | 13.25 | 0.1580 | 0.3710 | 0.7306 | 0.0000 | 0.429 |
| 128 | 13.33 | 0.1551 | 0.3952 | 0.8067 | 0.0326 | 0.372 |
| 129 | 13.89 | 0.1137 | 0.2946 | 0.5977 | 0.0000 | 0.540 |
| 130 | 14.11 | 0.1810 | 0.4177 | 0.8176 | 0.0048 | 0.377 |
| 131 | 14.22 | 0.1528 | 0.3602 | 0.7103 | 0.0005 | 0.441 |
| 132 | 14.28 | 0.1328 | 0.3187 | 0.6339 | 0.0021 | 0.496 |
| 133 | 15.01 | 0.1664 | 0.3903 | 0.7725 | 0.0002 | 0.408 |
| 134 | 15.59 | 0.1843 | 0.4191 | 0.8185 | 0.0335 | 0.352 |
| 135 | 16.05 | 0.2213 | 0.4714 | 0.9107 | 0.0167 | 0.326 |
| 136 | 16.08 | 0.1764 | 0.3810 | 0.7369 | 0.0611 | 0.360 |
| 137 | 16.17 | 0.1338 | 0.2923 | 0.5780 | 0.1073 | 0.398 |
| 138 | 16.42 | 0.2494 | 0.4871 | 0.9207 | 0.0000 | 0.327 |
| 139 | 16.62 | 0.1519 | 0.3165 | 0.6087 | 0.0309 | 0.458 |
| 140 | 16.74 | 0.1616 | 0.3284 | 0.6283 | 0.0182 | 0.459 |
| 141 | 16.80 | 0.1364 | 0.3014 | 0.5901 | 0.0074 | 0.515 |
| 142 | 17.04 | 0.1627 | 0.3425 | 0.6650 | 0.0097 | 0.452 |
| 143 | 17.09 | 0.1657 | 0.3525 | 0.6857 | 0.0203 | 0.427 |
| 144 | 17.15 | 0.1135 | 0.2310 | 0.4441 | 0.0486 | 0.569 |
| 145 | 17.47 | 0.1187 | 0.2553 | 0.4923 | 0.0079 | 0.605 |
| 146 | 17.56 | 0.1276 | 0.2693 | 0.5172 | 0.0119 | 0.566 |
| 147 | 17.86 | 0.0940 | 0.2084 | 0.4027 | 0.0105 | 0.727 |
| 148 | 18.88 | 0.0726 | 0.1518 | 0.2947 | 0.0753 | 0.701 |
| 149 | 20.52 | 0.0952 | 0.1911 | 0.3639 | 0.0000 | 0.833 |
| 150 | 21.11 | 0.1102 | 0.2216 | 0.4204 | 0.0023 | 0.711 |
| 151 | 21.13 | 0.1073 | 0.2080 | 0.3935 | 0.0348 | 0.656 |
| 152 | 21.38 | 0.1818 | 0.3063 | 0.5558 | 0.0243 | 0.481 |
| 153 | 21.90 | 0.1276 | 0.2529 | 0.4777 | 0.0303 | 0.562 |
| 154 | 22.05 | 0.1717 | 0.3188 | 0.5916 | 0.0244 | 0.464 |
| 155 | 22.21 | 0.1377 | 0.2578 | 0.4789 | 0.0135 | 0.587 |
| 156 | 22.54 | 0.0844 | 0.1946 | 0.3789 | 0.0090 | 0.782 |
| 157 | 22.96 | 0.1107 | 0.2260 | 0.4287 | 0.0150 | 0.661 |
| 158 | 23.04 | 0.1026 | 0.2104 | 0.3993 | 0.0052 | 0.738 |
| 159 | 23.09 | 0.1021 | 0.2087 | 0.3953 | 0.0031 | 0.751 |
| 160 | 23.19 | 0.0988 | 0.1976 | 0.3712 | 0.0105 | 0.765 |
| 161 | 23.54 | 0.0979 | 0.1988 | 0.3754 | 0.0102 | 0.762 |
| 162 | 23.75 | 0.1409 | 0.2603 | 0.4796 | 0.0525 | 0.509 |
| 163 | 23.84 | 0.1675 | 0.3337 | 0.6225 | 0.0704 | 0.394 |
| 164 | 23.89 | 0.1103 | 0.2058 | 0.3806 | 0.0312 | 0.672 |
| 165 | 24.11 | 0.2169 | 0.3709 | 0.6687 | 0.0219 | 0.405 |
| 166 | 24.29 | 0.0606 | 0.1432 | 0.2789 | 0.1947 | 0.471 |
| 167 | 24.54 | 0.1335 | 0.2773 | 0.5234 | 0.0308 | 0.516 |
| 168 | 24.75 | 0.0893 | 0.1858 | 0.3507 | 0.2255 | 0.387 |
| 169 | 24.89 | 0.1842 | 0.3181 | 0.5720 | 0.0085 | 0.487 |
| 170 | 25.34 | 0.1210 | 0.2470 | 0.4615 | 0.0457 | 0.544 |
| 171 | 25.85 | 0.1419 | 0.2567 | 0.4642 | 0.0010 | 0.618 |
| 172 | 25.91 | 0.1291 | 0.2518 | 0.4653 | 0.0593 | 0.512 |
| 173 | 25.99 | 0.1483 | 0.2539 | 0.4526 | 0.0557 | 0.514 |
| 174 | 26.30 | 0.1082 | 0.1905 | 0.3409 | 0.0280 | 0.728 |
| 175 | 26.43 | 0.1169 | 0.1898 | 0.3322 | 0.0883 | 0.572 |
| 176 | 26.53 | 0.1296 | 0.2316 | 0.4171 | 0.0873 | 0.499 |
| 177 | 26.79 | 0.1065 | 0.1901 | 0.3406 | 0.1598 | 0.455 |
| 178 | 26.89 | 0.0808 | 0.1498 | 0.2707 | 0.0195 | 0.940 |
| 179 | 26.95 | 0.1252 | 0.2164 | 0.3850 | 0.1499 | 0.435 |
| 180 | 27.00 | 0.1405 | 0.2903 | 0.5389 | 0.0192 | 0.514 |

Over the whole mesh at 300 K, with the branches numbered by frequency and the means weighted by heat capacity:

| Branch | Mean THz | Heat capacity (kJ/(m³ K)) | Mean speed (km/s) | Mean width (THz) | Particle conductivity (mW/(m K)) |
| --- | --- | --- | --- | --- | --- |
| 1 | 0.60 | 13.6 | 0.633 | 0.0675 | 20.4 |
| 2 | 0.74 | 13.6 | 0.673 | 0.0593 | 15.0 |
| 3 | 0.86 | 13.6 | 0.681 | 0.0704 | 9.7 |
| 4 | 0.95 | 13.7 | 0.681 | 0.0832 | 7.4 |
| 5 | 1.04 | 13.7 | 0.704 | 0.0727 | 8.6 |
| 6 | 1.11 | 13.7 | 0.594 | 0.0693 | 6.2 |
| 7 | 1.18 | 13.7 | 0.472 | 0.0689 | 3.6 |
| 8 | 1.24 | 13.7 | 0.419 | 0.0651 | 3.1 |
| 9 | 1.29 | 13.7 | 0.403 | 0.0694 | 2.4 |
| 10 | 1.34 | 13.7 | 0.398 | 0.0714 | 2.2 |
| 11 | 1.42 | 13.7 | 0.485 | 0.0961 | 2.2 |
| 12 | 1.48 | 13.7 | 0.501 | 0.1051 | 2.3 |
| 13 | 1.54 | 13.7 | 0.512 | 0.0906 | 3.2 |
| 14 | 1.59 | 13.7 | 0.502 | 0.1009 | 3.0 |
| 15 | 1.65 | 13.7 | 0.450 | 0.1110 | 2.2 |
| 16 | 1.70 | 13.7 | 0.390 | 0.1290 | 1.2 |
| 17 | 1.77 | 13.7 | 0.332 | 0.1474 | 0.8 |
| 18 | 1.83 | 13.7 | 0.347 | 0.1530 | 0.9 |
| 19 | 1.89 | 13.7 | 0.363 | 0.1471 | 1.0 |
| 20 | 1.95 | 13.7 | 0.395 | 0.1421 | 1.1 |
| 21 | 2.01 | 13.6 | 0.368 | 0.1409 | 1.0 |
| 22 | 2.07 | 13.6 | 0.410 | 0.1387 | 1.1 |
| 23 | 2.15 | 13.6 | 0.370 | 0.1981 | 0.8 |
| 24 | 2.22 | 13.6 | 0.368 | 0.1962 | 0.6 |
| 25 | 2.30 | 13.6 | 0.322 | 0.1742 | 0.6 |
| 26 | 2.39 | 13.6 | 0.399 | 0.1779 | 0.9 |
| 27 | 2.46 | 13.6 | 0.334 | 0.1878 | 0.6 |
| 28 | 2.53 | 13.6 | 0.292 | 0.2327 | 0.5 |
| 29 | 2.60 | 13.6 | 0.334 | 0.1860 | 0.7 |
| 30 | 2.67 | 13.6 | 0.291 | 0.1815 | 0.5 |
| 31 | 2.73 | 13.6 | 0.235 | 0.1577 | 0.3 |
| 32 | 2.78 | 13.5 | 0.281 | 0.1444 | 0.5 |
| 33 | 2.83 | 13.5 | 0.287 | 0.1872 | 0.5 |
| 34 | 2.89 | 13.5 | 0.320 | 0.1938 | 0.5 |
| 35 | 2.95 | 13.5 | 0.268 | 0.1740 | 0.4 |
| 36 | 3.02 | 13.5 | 0.333 | 0.1796 | 0.6 |
| 37 | 3.10 | 13.5 | 0.342 | 0.1943 | 0.5 |
| 38 | 3.14 | 13.5 | 0.342 | 0.1956 | 0.6 |
| 39 | 3.20 | 13.5 | 0.347 | 0.1826 | 0.6 |
| 40 | 3.27 | 13.5 | 0.328 | 0.2136 | 0.5 |
| 41 | 3.34 | 13.4 | 0.335 | 0.1983 | 0.6 |
| 42 | 3.39 | 13.4 | 0.328 | 0.2103 | 0.5 |
| 43 | 3.46 | 13.4 | 0.326 | 0.2476 | 0.5 |
| 44 | 3.53 | 13.4 | 0.298 | 0.2310 | 0.4 |
| 45 | 3.58 | 13.4 | 0.247 | 0.2331 | 0.3 |
| 46 | 3.64 | 13.4 | 0.281 | 0.2366 | 0.3 |
| 47 | 3.70 | 13.4 | 0.290 | 0.2513 | 0.3 |
| 48 | 3.77 | 13.4 | 0.302 | 0.2314 | 0.4 |
| 49 | 3.85 | 13.3 | 0.244 | 0.2827 | 0.2 |
| 50 | 3.91 | 13.3 | 0.266 | 0.3317 | 0.2 |
| 51 | 3.99 | 13.3 | 0.312 | 0.2737 | 0.3 |
| 52 | 4.06 | 13.3 | 0.329 | 0.2586 | 0.4 |
| 53 | 4.14 | 13.3 | 0.312 | 0.2642 | 0.4 |
| 54 | 4.20 | 13.3 | 0.297 | 0.2386 | 0.4 |
| 55 | 4.26 | 13.2 | 0.264 | 0.2366 | 0.3 |
| 56 | 4.31 | 13.2 | 0.307 | 0.2958 | 0.3 |
| 57 | 4.38 | 13.2 | 0.270 | 0.2373 | 0.3 |
| 58 | 4.44 | 13.2 | 0.287 | 0.2483 | 0.3 |
| 59 | 4.52 | 13.2 | 0.294 | 0.2831 | 0.3 |
| 60 | 4.59 | 13.2 | 0.272 | 0.2923 | 0.3 |
| 61 | 4.68 | 13.1 | 0.240 | 0.2887 | 0.2 |
| 62 | 4.74 | 13.1 | 0.231 | 0.2615 | 0.2 |
| 63 | 4.79 | 13.1 | 0.254 | 0.2737 | 0.2 |
| 64 | 4.85 | 13.1 | 0.233 | 0.3641 | 0.2 |
| 65 | 4.94 | 13.1 | 0.240 | 0.3778 | 0.1 |
| 66 | 5.01 | 13.1 | 0.278 | 0.3599 | 0.2 |
| 67 | 5.10 | 13.0 | 0.342 | 0.3006 | 0.3 |
| 68 | 5.18 | 13.0 | 0.282 | 0.3302 | 0.2 |
| 69 | 5.26 | 13.0 | 0.285 | 0.2645 | 0.3 |
| 70 | 5.33 | 13.0 | 0.286 | 0.3080 | 0.2 |
| 71 | 5.43 | 12.9 | 0.273 | 0.3746 | 0.2 |
| 72 | 5.55 | 12.9 | 0.273 | 0.3057 | 0.2 |
| 73 | 5.64 | 12.9 | 0.325 | 0.2640 | 0.4 |
| 74 | 5.72 | 12.8 | 0.360 | 0.2387 | 0.4 |
| 75 | 5.82 | 12.8 | 0.295 | 0.2930 | 0.3 |
| 76 | 5.94 | 12.8 | 0.445 | 0.3282 | 0.6 |
| 77 | 6.06 | 12.7 | 0.353 | 0.3072 | 0.4 |
| 78 | 6.17 | 12.7 | 0.443 | 0.3094 | 0.7 |
| 79 | 6.35 | 12.6 | 0.360 | 0.4369 | 0.3 |
| 80 | 6.42 | 12.6 | 0.496 | 0.3812 | 0.7 |
| 81 | 6.57 | 12.6 | 0.433 | 0.2844 | 0.6 |
| 82 | 6.68 | 12.5 | 0.307 | 0.2574 | 0.3 |
| 83 | 6.79 | 12.5 | 0.416 | 0.2756 | 0.6 |
| 84 | 6.89 | 12.5 | 0.203 | 0.2895 | 0.1 |
| 85 | 7.03 | 12.4 | 0.310 | 0.2511 | 0.3 |
| 86 | 7.12 | 12.4 | 0.257 | 0.2637 | 0.2 |
| 87 | 7.24 | 12.3 | 0.250 | 0.3084 | 0.2 |
| 88 | 7.35 | 12.3 | 0.242 | 0.2495 | 0.2 |
| 89 | 7.45 | 12.2 | 0.242 | 0.2864 | 0.2 |
| 90 | 7.54 | 12.2 | 0.312 | 0.2880 | 0.3 |
| 91 | 7.66 | 12.2 | 0.359 | 0.2603 | 0.4 |
| 92 | 7.80 | 12.1 | 0.254 | 0.2621 | 0.2 |
| 93 | 7.92 | 12.1 | 0.342 | 0.2738 | 0.3 |
| 94 | 8.00 | 12.0 | 0.242 | 0.2762 | 0.2 |
| 95 | 8.16 | 12.0 | 0.274 | 0.2829 | 0.2 |
| 96 | 8.25 | 11.9 | 0.206 | 0.2657 | 0.1 |
| 97 | 8.40 | 11.9 | 0.248 | 0.2548 | 0.2 |
| 98 | 8.51 | 11.8 | 0.286 | 0.2706 | 0.3 |
| 99 | 8.61 | 11.8 | 0.262 | 0.2627 | 0.2 |
| 100 | 8.71 | 11.7 | 0.189 | 0.3187 | 0.1 |
| 101 | 8.78 | 11.7 | 0.213 | 0.3064 | 0.1 |
| 102 | 8.88 | 11.7 | 0.233 | 0.2644 | 0.2 |
| 103 | 8.97 | 11.6 | 0.158 | 0.2256 | 0.1 |
| 104 | 9.08 | 11.6 | 0.250 | 0.2887 | 0.2 |
| 105 | 9.19 | 11.5 | 0.264 | 0.3078 | 0.2 |
| 106 | 9.28 | 11.5 | 0.249 | 0.3174 | 0.2 |
| 107 | 9.37 | 11.5 | 0.274 | 0.3127 | 0.2 |
| 108 | 9.45 | 11.4 | 0.164 | 0.3205 | 0.1 |
| 109 | 9.53 | 11.4 | 0.242 | 0.3119 | 0.1 |
| 110 | 9.61 | 11.3 | 0.328 | 0.3101 | 0.3 |
| 111 | 9.70 | 11.3 | 0.310 | 0.3143 | 0.2 |
| 112 | 9.77 | 11.3 | 0.355 | 0.3146 | 0.3 |
| 113 | 9.88 | 11.2 | 0.330 | 0.3282 | 0.2 |
| 114 | 9.98 | 11.2 | 0.282 | 0.3051 | 0.2 |
| 115 | 10.25 | 11.1 | 0.233 | 0.3961 | 0.1 |
| 116 | 10.38 | 11.0 | 0.262 | 0.4159 | 0.1 |
| 117 | 10.50 | 10.9 | 0.237 | 0.4438 | 0.1 |
| 118 | 10.65 | 10.9 | 0.209 | 0.4248 | 0.1 |
| 119 | 10.78 | 10.8 | 0.315 | 0.4210 | 0.2 |
| 120 | 11.08 | 10.7 | 0.176 | 0.3753 | 0.1 |
| 121 | 11.53 | 10.4 | 0.400 | 0.4588 | 0.3 |
| 122 | 11.75 | 10.3 | 0.235 | 0.3722 | 0.1 |
| 123 | 11.94 | 10.2 | 0.234 | 0.4974 | 0.1 |
| 124 | 12.28 | 10.1 | 0.471 | 0.3408 | 0.5 |
| 125 | 12.93 | 9.8 | 0.074 | 0.5950 | 0.0 |
| 126 | 13.09 | 9.7 | 0.067 | 0.4809 | 0.0 |
| 127 | 13.29 | 9.6 | 0.146 | 0.4372 | 0.0 |
| 128 | 13.39 | 9.5 | 0.160 | 0.4509 | 0.0 |
| 129 | 14.04 | 9.2 | 0.273 | 0.4132 | 0.3 |
| 130 | 14.36 | 9.0 | 0.419 | 0.3352 | 0.5 |
| 131 | 14.66 | 8.9 | 0.781 | 0.3294 | 1.2 |
| 132 | 14.78 | 8.8 | 0.920 | 0.3553 | 1.5 |
| 133 | 15.17 | 8.6 | 0.388 | 0.4091 | 0.3 |
| 134 | 15.55 | 8.4 | 0.145 | 0.4011 | 0.0 |
| 135 | 15.96 | 8.2 | 0.330 | 0.3973 | 0.2 |
| 136 | 16.01 | 8.2 | 0.313 | 0.4008 | 0.2 |
| 137 | 16.19 | 8.1 | 0.124 | 0.3935 | 0.0 |
| 138 | 16.31 | 8.0 | 0.241 | 0.3549 | 0.1 |
| 139 | 16.53 | 7.9 | 0.217 | 0.3466 | 0.1 |
| 140 | 16.74 | 7.8 | 0.319 | 0.2588 | 0.2 |
| 141 | 16.87 | 7.8 | 0.106 | 0.5355 | 0.0 |
| 142 | 17.03 | 7.7 | 0.267 | 0.3230 | 0.1 |
| 143 | 17.13 | 7.6 | 0.232 | 0.3396 | 0.1 |
| 144 | 17.21 | 7.6 | 0.175 | 0.3368 | 0.0 |
| 145 | 17.34 | 7.5 | 0.283 | 0.3021 | 0.2 |
| 146 | 17.44 | 7.5 | 0.274 | 0.2529 | 0.2 |
| 147 | 17.62 | 7.4 | 0.530 | 0.2330 | 0.7 |
| 148 | 18.72 | 6.8 | 0.304 | 0.2145 | 0.2 |
| 149 | 20.74 | 5.9 | 0.328 | 0.2248 | 0.2 |
| 150 | 21.15 | 5.7 | 0.176 | 0.3561 | 0.0 |
| 151 | 21.23 | 5.7 | 0.192 | 0.2910 | 0.1 |
| 152 | 21.36 | 5.6 | 0.123 | 0.7827 | 0.0 |
| 153 | 21.85 | 5.4 | 0.204 | 0.2724 | 0.1 |
| 154 | 22.03 | 5.3 | 0.187 | 0.3355 | 0.0 |
| 155 | 22.41 | 5.2 | 0.358 | 0.3123 | 0.2 |
| 156 | 22.61 | 5.1 | 0.350 | 0.2667 | 0.2 |
| 157 | 22.99 | 5.0 | 0.123 | 0.2598 | 0.0 |
| 158 | 23.13 | 4.9 | 0.210 | 0.2534 | 0.1 |
| 159 | 23.24 | 4.9 | 0.282 | 0.2220 | 0.1 |
| 160 | 23.40 | 4.8 | 0.425 | 0.2262 | 0.3 |
| 161 | 23.62 | 4.7 | 0.283 | 0.2709 | 0.1 |
| 162 | 23.77 | 4.6 | 0.240 | 0.2819 | 0.1 |
| 163 | 23.87 | 4.6 | 0.177 | 0.3791 | 0.0 |
| 164 | 23.98 | 4.6 | 0.307 | 0.2641 | 0.1 |
| 165 | 24.07 | 4.5 | 0.289 | 0.3276 | 0.1 |
| 166 | 24.26 | 4.5 | 0.158 | 0.2647 | 0.0 |
| 167 | 24.45 | 4.4 | 0.205 | 0.2696 | 0.0 |
| 168 | 24.76 | 4.3 | 0.065 | 0.3615 | 0.0 |
| 169 | 25.07 | 4.2 | 0.376 | 0.2939 | 0.2 |
| 170 | 25.33 | 4.1 | 0.281 | 0.2684 | 0.1 |
| 171 | 25.59 | 4.0 | 0.510 | 0.2671 | 0.3 |
| 172 | 25.84 | 3.9 | 0.196 | 0.2774 | 0.0 |
| 173 | 25.98 | 3.8 | 0.163 | 0.2535 | 0.0 |
| 174 | 26.28 | 3.7 | 0.100 | 0.3314 | 0.0 |
| 175 | 26.38 | 3.7 | 0.177 | 0.3575 | 0.0 |
| 176 | 26.50 | 3.7 | 0.111 | 0.3045 | 0.0 |
| 177 | 26.76 | 3.6 | 0.135 | 0.2757 | 0.0 |
| 178 | 26.84 | 3.6 | 0.106 | 0.2998 | 0.0 |
| 179 | 26.95 | 3.5 | 0.073 | 0.3780 | 0.0 |
| 180 | 27.17 | 3.5 | 0.272 | 0.3609 | 0.1 |

The heat capacity comes to 1.92 MJ/(m³ K), and the last column to 0.140 W/(m K). The mean mode moves at 0.32 km/s and has a width of 0.26 THz, against a mean spacing between branches of 27.28/180 = 0.15 THz. Weighted by the particle conductivity, the median speed is 0.80 km/s, the median lifetime 2.4 ps and the median mean free path 1.7 nm.

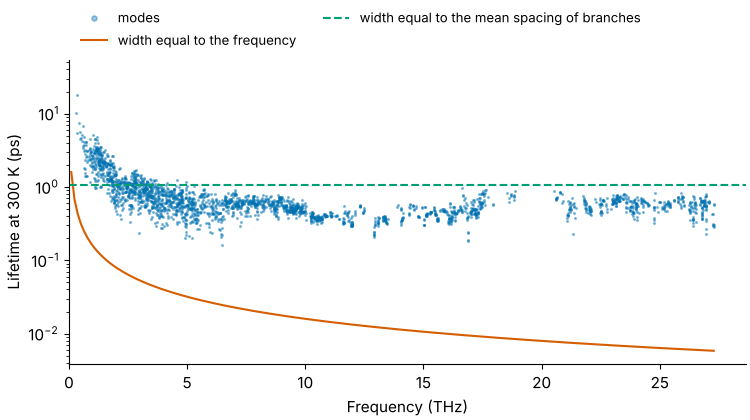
The lifetimes at 300 K of 2,500 modes of S9, picked at random from the mesh's distinct wave vectors. Modes below the dashed line overlap their neighbours, as do some above it where branches crowd. Below the solid line a mode would hardly oscillate, and none of those drawn lies there.

#### The conductivity

Conductivities are in W/(m K). x, y and z are the Cartesian axes in which the conventional cell's unit vectors are a = (1.000, 0.000, −0.003), b = (−0.057, 0.998, −0.009), c = (−0.070, −0.074, 0.995).

| T (K) | xx | yy | zz | yz | xz | xy | Mean as particles | Mean between branches | Mean in total | Width ÷ frequency, capped at 100%, mean by heat capacity |
| --- | --- | --- | --- | --- | --- | --- | --- | --- | --- | --- |
| 50 | 1.235 | 0.747 | 0.670 | 0.053 | −0.047 | −0.078 | 0.820 | 0.064 | 0.884 | 0.9% |
| 100 | 0.746 | 0.476 | 0.478 | 0.022 | −0.029 | −0.036 | 0.391 | 0.176 | 0.567 | 1.9% |
| 150 | 0.647 | 0.437 | 0.465 | 0.013 | −0.028 | −0.025 | 0.265 | 0.252 | 0.516 | 2.7% |
| 200 | 0.613 | 0.433 | 0.473 | 0.008 | −0.029 | −0.019 | 0.203 | 0.303 | 0.506 | 3.5% |
| 300 | 0.591 | 0.450 | 0.495 | 0.004 | −0.031 | −0.014 | 0.140 | 0.372 | 0.512 | 4.9% |
| 400 | 0.585 | 0.472 | 0.515 | 0.001 | −0.033 | −0.012 | 0.108 | 0.416 | 0.524 | 6.2% |
| 500 | 0.583 | 0.492 | 0.532 | −0.001 | −0.034 | −0.012 | 0.088 | 0.448 | 0.535 | 7.6% |
| 600 | 0.583 | 0.509 | 0.545 | −0.002 | −0.035 | −0.012 | 0.074 | 0.472 | 0.546 | 8.9% |
| 750 | 0.584 | 0.532 | 0.560 | −0.003 | −0.035 | −0.012 | 0.060 | 0.499 | 0.559 | 11.0% |
| 900 | 0.586 | 0.550 | 0.573 | −0.003 | −0.035 | −0.012 | 0.050 | 0.520 | 0.570 | 13.1% |

At 300 K the principal values are 0.448, 0.486 and 0.602, and the terms between branches give 73% of the mean. From 300 to 600 K the mean goes as T to the power 0.09, where particles with a classical heat capacity would give −1. The value at 50 K hangs on few modes, and is the least sure.

With the heat capacity C, the mean conductivity gives the diffusivity κ/C, which sets how fast a change of temperature spreads, and the effusivity √(κC), which sets how much heat a surface takes up.

| T (K) | κ (W/(m K)) | C (MJ/(m³ K)) | Diffusivity (mm²/s) | Effusivity (W √s/(m² K)) |
| --- | --- | --- | --- | --- |
| 100 | 0.567 | 1.05 | 0.541 | 770 |
| 300 | 0.512 | 1.92 | 0.266 | 990 |
| 600 | 0.546 | 2.29 | 0.238 | 1120 |

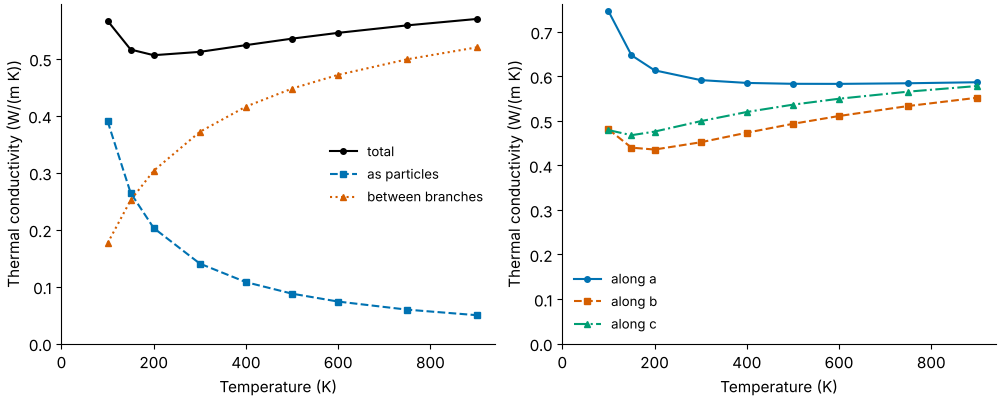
The lattice's thermal conductivity of S9, from the first run (on a mesh, with Lorentzian lines), as the mean over directions with its two parts (left), and in total along the conventional cell's axes (right).

#### Which phonons carry it

| Frequency (THz) | Particle conductivity at 300 K (mW/(m K)) |
| --- | --- |
| 0.00 to 1.36 | 80.4 |
| 1.36 to 2.73 | 23.6 |
| 2.73 to 4.09 | 9.3 |
| 4.09 to 5.46 | 4.9 |
| 5.46 to 6.82 | 5.4 |
| 6.82 to 8.19 | 2.9 |
| 8.19 to 9.55 | 2.2 |
| 9.55 to 10.91 | 1.8 |
| 10.91 to 12.28 | 0.8 |
| 12.28 to 13.64 | 0.4 |
| 13.64 to 15.01 | 3.0 |
| 15.01 to 16.37 | 1.2 |
| 16.37 to 17.73 | 1.3 |
| 17.73 to 19.10 | 0.5 |
| 19.10 to 20.46 | 0.0 |
| 20.46 to 21.83 | 0.4 |
| 21.83 to 23.19 | 0.6 |
| 23.19 to 24.56 | 0.8 |
| 24.56 to 25.92 | 0.5 |
| 25.92 to 27.28 | 0.2 |

| Mean free path up to (nm) | Share of the particle conductivity |
| --- | --- |
| 0.12 | 1.7% |
| 0.24 | 8.7% |
| 0.48 | 23.8% |
| 0.96 | 37.9% |
| 1.9 | 52.1% |
| 3.9 | 68.4% |
| 7.7 | 79.1% |
| 15 | 91.4% |
| 31 | 95.6% |

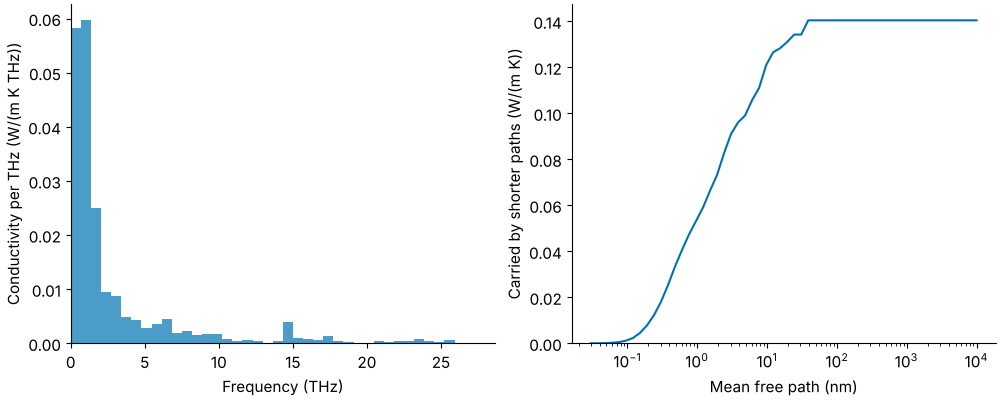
Which phonons of S9 carry the particle part of the conductivity at 300 K, by frequency (left) and accumulated over mean free path (right). Half of it comes from under 1.2 THz, and half from paths shorter than 1.7 nm.

Walls a distance L apart add a rate of about v/L to each mode. This is the mean conductivity with them, taking the terms between branches as unchanged, beside that of an isotopically pure crystal.

| T (K) | Large crystal | L = 10 nm | L = 30 nm | L = 100 nm | L = 1,000 nm | No isotopes |
| --- | --- | --- | --- | --- | --- | --- |
| 100 | 0.567 | 0.387 | 0.459 | 0.517 | 0.560 | 0.568 |
| 300 | 0.512 | 0.480 | 0.496 | 0.506 | 0.511 | 0.513 |
| 600 | 0.546 | 0.535 | 0.541 | 0.544 | 0.545 | 0.546 |

#### Convergence

At 300 K, as means over directions in W/(m K):

| Run | Wave vectors | Range of the constants (Å) | As particles | Between branches | Total |
| --- | --- | --- | --- | --- | --- |
| Main | 96 | 5.78 | 0.140 | 0.372 | 0.512 |
| Coarser mesh | 24 | 5.78 | 0.096 | 0.379 | 0.475 |
| Coarser mesh and shorter range | 24 | 4.74 | 0.169 | 0.347 | 0.515 |

The bar below also uses the test against r²SCAN+rVV10 that was made for the thermal expansion, in which the potential's harmonic forces were 0.97 times DFT's, and its anharmonic ones 0.95 times.

The runs' differences give an error bar on the mean at 300 K. Where the finer mesh gives more, what a mesh misses is taken to go as its spacing. The particle part goes as the harmonic constants to the power 3.5, over the square of the cubic ones, and the coherence roughly as the root of the harmonic ones. Scaling each set to match DFT's forces gives the last two rows.

| Source | Arithmetic | Change (W/(m K)) |
| --- | --- | --- |
| Mesh, carried on to an endless one | (0.512 − 0.475)/(∛(96/24) − 1) | 0.063 |
| Range of the constants | 0.515 − 0.475 | 0.040 |
| The potential against DFT, in the particle part | 0.140 × (0.95²/0.97^3.5 − 1) | 0.001 |
| The potential against DFT, in the coherence | 0.372 × (1/√0.97 − 1) | 0.006 |

The root of the sum of their squares is 0.075 W/(m K).

A finite mesh misses the longest sound waves, and relaxation times treat collisions that keep the crystal momentum as if they resisted the flow. Both tend to make the value too low, and leaving out four-phonon scattering and defects makes it too high.

### The polymorph's values

At 300 K the mean is 0.51 ± 0.07 W/(m K). That bar is the mean's alone, and covers the mesh and the range of the third-order constants, and the potential's difference from DFT. It doesn't cover the harmonic supercell's size, four-phonon scattering, the shift of frequencies with temperature or defects, which may matter more.

At 300 K S9 conducts 0.591, 0.452 and 0.499 W/(m K) along its conventional axes a, b and c. Half of its particle part comes from mean free paths under 1.7 nm, and grains of 30 nm would bring the mean down to 0.496 W/(m K).

This is the lattice's part alone. If it is a metal, as in the DFT that relaxed it, the electrons carry heat too and scatter the phonons, and both are left out. For these phonons DFT's structure of S9 was relaxed afresh in PET-MAD, which changed it by −1.2% in volume and up to 0.59 Å in an atom's place. The phonons are those of the result, which can differ from the search's structure too. No separate long-range electric term is added to the phonons, so the splitting of longitudinal from transverse optical modes is missing at Γ and rough near it. The values are for a perfect crystal, and assume that the phase survives at each temperature.

The terms between branches here have Lorentzian lines, which overstate the pairs of modes that lie far apart in frequency. A rough test took the modes as damped oscillators instead, with 16 wave vectors, a small supercell and the widths found before. At 300 K it lowers the mean conductivity of S9 by 5%, or 6% in the worst direction. So the values with Lorentzians are probably too high by about that much, which their bars don't cover.

The mesh misses the longest sound waves, which its part of the bar doesn't cover. In other structures that left the conductivity too low as a rule, most of all when cold.

## Local structure and the atoms' vibrations of polymorph S9

The potential here is PET-MAD (pet-mad-s v1.6.0), an open one that learned r²SCAN and covers these elements. It has no spin–orbit coupling, and no bar covers that. Po is given a mass of 208.98, and the heat and damage of radioactive decay are left out.

Total scattering and X-ray absorption fine structure see distances between atoms, blurred by vibration. Neighbours tend to move together, so the blur is less than their separate motions would give. For two atoms joined by the unit vector d, the mean square relative displacement is σ² = d·U₁·d + d·U₂·d − 2⟨(d·u₁)(d·u₂)⟩, where U is an atom's own mean square displacement and the last term is summed over all the phonons with their phases.

### Polymorph S9

The phonons are PET-MAD's, from a supercell of 420 atoms and a mesh of 14×6×4 wave vectors. Distances are those of its static structure, with no thermal expansion.

#### Near contacts

Each row is a set of contacts that symmetry makes equal, in the first shell of its two elements. Two elements are listed if their shortest distance is within 1.25 times the larger of their nearest-neighbour distances. A shell ends at the widest gap in their distances that begins within 1.35 times the shortest. σ² is in Å². The last column is the share of the two atoms' separate motion at 300 K that their moving together removes.

| Pair | Length (Å) | In the primitive cell | σ² at 20 K | σ² at 100 K | σ² at 200 K | σ² at 300 K | σ² at 450 K | σ² at 600 K | Correlation |
| --- | --- | --- | --- | --- | --- | --- | --- | --- | --- |
| Ge–O | 1.708 | 1 | 0.0016 | 0.0016 | 0.0017 | 0.0018 | 0.0020 | 0.0023 | 91% |
| Ge–O | 1.712 | 1 | 0.0017 | 0.0017 | 0.0017 | 0.0018 | 0.0021 | 0.0024 | 90% |
| Ge–O | 1.717 | 1 | 0.0017 | 0.0017 | 0.0017 | 0.0018 | 0.0021 | 0.0025 | 90% |
| Ge–O | 1.719 | 1 | 0.0017 | 0.0017 | 0.0017 | 0.0018 | 0.0021 | 0.0024 | 90% |
| Ge–O | 1.725 | 1 | 0.0017 | 0.0017 | 0.0018 | 0.0019 | 0.0022 | 0.0025 | 88% |
| Ge–O | 1.727 | 1 | 0.0017 | 0.0017 | 0.0018 | 0.0019 | 0.0022 | 0.0026 | 91% |
| Ge–O | 1.737 | 1 | 0.0018 | 0.0018 | 0.0018 | 0.0019 | 0.0023 | 0.0027 | 89% |
| Ge–O | 1.740 | 1 | 0.0017 | 0.0017 | 0.0018 | 0.0019 | 0.0022 | 0.0026 | 90% |
| Ge–O | 1.740 | 1 | 0.0018 | 0.0018 | 0.0018 | 0.0020 | 0.0023 | 0.0027 | 90% |
| Ge–O | 1.740 | 1 | 0.0018 | 0.0018 | 0.0018 | 0.0020 | 0.0023 | 0.0027 | 88% |
| Ge–O | 1.742 | 1 | 0.0017 | 0.0017 | 0.0018 | 0.0019 | 0.0022 | 0.0026 | 91% |
| Ge–O | 1.742 | 1 | 0.0018 | 0.0018 | 0.0018 | 0.0020 | 0.0023 | 0.0027 | 92% |
| Ge–O | 1.744 | 1 | 0.0018 | 0.0018 | 0.0019 | 0.0020 | 0.0023 | 0.0028 | 90% |
| Ge–O | 1.744 | 1 | 0.0017 | 0.0017 | 0.0018 | 0.0019 | 0.0022 | 0.0026 | 90% |
| Ge–O | 1.745 | 1 | 0.0017 | 0.0018 | 0.0018 | 0.0020 | 0.0023 | 0.0027 | 90% |
| Ge–O | 1.745 | 1 | 0.0017 | 0.0018 | 0.0018 | 0.0019 | 0.0022 | 0.0026 | 91% |
| Ge–O | 1.746 | 1 | 0.0018 | 0.0018 | 0.0018 | 0.0020 | 0.0023 | 0.0027 | 90% |
| Ge–O | 1.747 | 1 | 0.0017 | 0.0017 | 0.0018 | 0.0019 | 0.0023 | 0.0027 | 89% |
| Ge–O | 1.747 | 1 | 0.0017 | 0.0017 | 0.0018 | 0.0019 | 0.0022 | 0.0026 | 88% |
| Ge–O | 1.749 | 1 | 0.0018 | 0.0018 | 0.0018 | 0.0019 | 0.0023 | 0.0027 | 90% |
| Ge–O | 1.752 | 1 | 0.0018 | 0.0018 | 0.0018 | 0.0020 | 0.0023 | 0.0028 | 89% |
| Ge–O | 1.753 | 1 | 0.0018 | 0.0018 | 0.0018 | 0.0020 | 0.0023 | 0.0027 | 90% |
| Ge–O | 1.753 | 1 | 0.0018 | 0.0018 | 0.0018 | 0.0020 | 0.0023 | 0.0027 | 90% |
| Ge–O | 1.753 | 1 | 0.0018 | 0.0018 | 0.0018 | 0.0020 | 0.0023 | 0.0027 | 90% |
| Ge–O | 1.754 | 1 | 0.0018 | 0.0018 | 0.0018 | 0.0020 | 0.0023 | 0.0028 | 89% |
| Ge–O | 1.755 | 1 | 0.0018 | 0.0018 | 0.0019 | 0.0020 | 0.0023 | 0.0028 | 88% |
| Ge–O | 1.756 | 1 | 0.0018 | 0.0018 | 0.0019 | 0.0020 | 0.0024 | 0.0028 | 89% |
| Ge–O | 1.758 | 1 | 0.0018 | 0.0018 | 0.0018 | 0.0020 | 0.0023 | 0.0028 | 88% |
| Ge–O | 1.759 | 1 | 0.0018 | 0.0018 | 0.0019 | 0.0020 | 0.0024 | 0.0028 | 88% |
| Ge–O | 1.759 | 1 | 0.0018 | 0.0018 | 0.0019 | 0.0020 | 0.0023 | 0.0027 | 91% |
| Ge–O | 1.759 | 1 | 0.0018 | 0.0018 | 0.0019 | 0.0020 | 0.0024 | 0.0028 | 91% |
| Ge–O | 1.760 | 1 | 0.0018 | 0.0018 | 0.0019 | 0.0020 | 0.0024 | 0.0028 | 86% |
| Ge–O | 1.760 | 1 | 0.0018 | 0.0018 | 0.0019 | 0.0020 | 0.0024 | 0.0028 | 89% |
| Ge–O | 1.761 | 1 | 0.0018 | 0.0018 | 0.0019 | 0.0021 | 0.0025 | 0.0030 | 89% |
| Ge–O | 1.762 | 1 | 0.0018 | 0.0018 | 0.0019 | 0.0020 | 0.0024 | 0.0029 | 90% |
| Ge–O | 1.763 | 1 | 0.0018 | 0.0018 | 0.0019 | 0.0021 | 0.0024 | 0.0029 | 89% |
| Ge–O | 1.764 | 1 | 0.0018 | 0.0018 | 0.0019 | 0.0021 | 0.0025 | 0.0030 | 91% |
| Ge–O | 1.765 | 1 | 0.0018 | 0.0018 | 0.0019 | 0.0021 | 0.0024 | 0.0029 | 90% |
| Ge–O | 1.766 | 1 | 0.0018 | 0.0018 | 0.0019 | 0.0020 | 0.0024 | 0.0029 | 90% |
| Ge–O | 1.766 | 1 | 0.0019 | 0.0019 | 0.0020 | 0.0021 | 0.0025 | 0.0030 | 87% |
| Ge–O | 1.768 | 1 | 0.0018 | 0.0018 | 0.0019 | 0.0020 | 0.0024 | 0.0029 | 89% |
| Ge–O | 1.774 | 1 | 0.0019 | 0.0019 | 0.0020 | 0.0022 | 0.0026 | 0.0031 | 87% |
| Ge–O | 1.775 | 1 | 0.0019 | 0.0019 | 0.0020 | 0.0021 | 0.0025 | 0.0030 | 88% |
| Ge–O | 1.778 | 1 | 0.0020 | 0.0020 | 0.0020 | 0.0022 | 0.0026 | 0.0032 | 89% |
| Ge–O | 1.783 | 1 | 0.0019 | 0.0019 | 0.0020 | 0.0022 | 0.0027 | 0.0032 | 88% |
| Ge–O | 1.785 | 1 | 0.0019 | 0.0019 | 0.0020 | 0.0022 | 0.0026 | 0.0032 | 87% |
| Ge–O | 1.788 | 1 | 0.0020 | 0.0020 | 0.0021 | 0.0023 | 0.0027 | 0.0033 | 87% |
| Ge–O | 1.790 | 1 | 0.0019 | 0.0020 | 0.0021 | 0.0023 | 0.0027 | 0.0033 | 87% |
| Po–O | 2.012 | 1 | 0.0020 | 0.0020 | 0.0021 | 0.0024 | 0.0030 | 0.0036 | 88% |
| Po–O | 2.035 | 1 | 0.0021 | 0.0021 | 0.0023 | 0.0026 | 0.0033 | 0.0041 | 86% |
| Po–O | 2.037 | 1 | 0.0018 | 0.0019 | 0.0021 | 0.0024 | 0.0030 | 0.0036 | 86% |
| Po–O | 2.046 | 1 | 0.0021 | 0.0022 | 0.0024 | 0.0027 | 0.0034 | 0.0043 | 83% |
| Po–O | 2.053 | 1 | 0.0022 | 0.0022 | 0.0024 | 0.0028 | 0.0035 | 0.0043 | 83% |
| Po–O | 2.061 | 1 | 0.0020 | 0.0020 | 0.0022 | 0.0026 | 0.0033 | 0.0040 | 88% |
| Po–O | 2.116 | 1 | 0.0024 | 0.0025 | 0.0028 | 0.0034 | 0.0044 | 0.0056 | 84% |
| Po–O | 2.123 | 1 | 0.0023 | 0.0024 | 0.0027 | 0.0032 | 0.0042 | 0.0053 | 81% |
| Po–O | 2.139 | 1 | 0.0023 | 0.0025 | 0.0029 | 0.0036 | 0.0048 | 0.0061 | 80% |
| Po–O | 2.179 | 1 | 0.0025 | 0.0027 | 0.0032 | 0.0039 | 0.0052 | 0.0066 | 79% |
| Po–O | 2.181 | 1 | 0.0024 | 0.0027 | 0.0033 | 0.0042 | 0.0057 | 0.0073 | 86% |
| Po–O | 2.193 | 1 | 0.0026 | 0.0028 | 0.0032 | 0.0040 | 0.0053 | 0.0067 | 82% |
| Po–O | 2.203 | 1 | 0.0025 | 0.0028 | 0.0034 | 0.0043 | 0.0058 | 0.0075 | 79% |
| Po–O | 2.214 | 1 | 0.0026 | 0.0029 | 0.0037 | 0.0048 | 0.0066 | 0.0084 | 80% |
| Po–O | 2.246 | 1 | 0.0030 | 0.0034 | 0.0045 | 0.0059 | 0.0081 | 0.0105 | 73% |
| Po–O | 2.258 | 1 | 0.0030 | 0.0034 | 0.0044 | 0.0057 | 0.0080 | 0.0103 | 71% |
| Po–O | 2.262 | 1 | 0.0029 | 0.0036 | 0.0050 | 0.0067 | 0.0094 | 0.0122 | 71% |
| Po–O | 2.262 | 1 | 0.0031 | 0.0036 | 0.0049 | 0.0065 | 0.0091 | 0.0118 | 74% |
| Po–O | 2.262 | 1 | 0.0029 | 0.0033 | 0.0043 | 0.0057 | 0.0079 | 0.0101 | 71% |
| Po–O | 2.281 | 1 | 0.0032 | 0.0038 | 0.0051 | 0.0068 | 0.0096 | 0.0124 | 74% |
| Po–O | 2.283 | 1 | 0.0034 | 0.0043 | 0.0061 | 0.0082 | 0.0116 | 0.0151 | 69% |
| Po–O | 2.318 | 1 | 0.0037 | 0.0043 | 0.0060 | 0.0080 | 0.0114 | 0.0148 | 69% |
| Po–O | 2.335 | 1 | 0.0034 | 0.0040 | 0.0055 | 0.0073 | 0.0102 | 0.0133 | 76% |
| Po–O | 2.344 | 1 | 0.0038 | 0.0049 | 0.0073 | 0.0100 | 0.0143 | 0.0187 | 51% |

Where a shell is narrow, a measurement sees its thermal σ² and the static variance of its lengths added together. By kind, and split at any gap of over 0.2 Å, these are:

| Pair | Contacts in the primitive cell | Mean length (Å) | Static variance (Å²) | Thermal σ² at 20 K (Å²) | At 300 K | Range of lengths (Å) | Range of σ² at 300 K |
| --- | --- | --- | --- | --- | --- | --- | --- |
| Ge–O | 48 | 1.753 | 0.0003 | 0.0018 | 0.0020 | 1.708 to 1.790 | 0.0018 to 0.0023 |
| Po–O | 24 | 2.185 | 0.0104 | 0.0027 | 0.0049 | 2.012 to 2.344 | 0.0024 to 0.0100 |

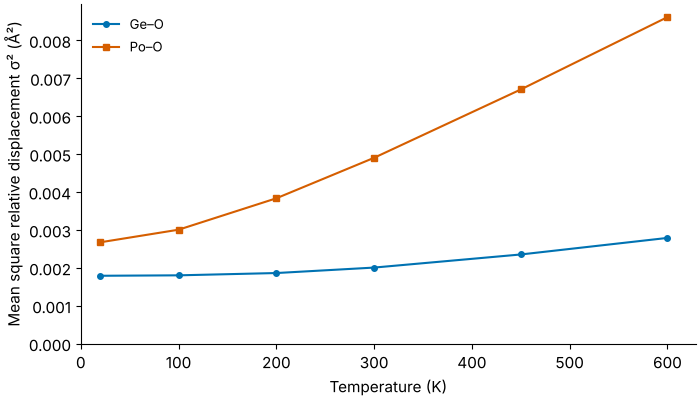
The mean σ² of each kind of near contact in S9. A stiff bond has a small value that rises slowly.

#### Pair distribution

Every pair within 13.5 Å adds a Gaussian of variance σ² at its distance. With ρᵢⱼ(r) the pairs of two elements per Å and per atom, each counted from both of its atoms, ρ the atoms per Å³ and w an element's weight, G(r) = Σ wᵢ·wⱼ·ρᵢⱼ(r)/(⟨w⟩²·r) − 4πr·ρ. Here ρ = 1/16.714. For X-rays w is taken as the atomic number. At 300 K, in 1/Å²:

| r (Å) | X-rays |
| --- | --- |
| 1.20 | −0.90 |
| 1.30 | −0.98 |
| 1.40 | −1.05 |
| 1.50 | −1.13 |
| 1.60 | −1.19 |
| 1.70 | 0.13 |
| 1.80 | 0.12 |
| 1.90 | −1.38 |
| 2.00 | −0.98 |
| 2.10 | −0.78 |
| 2.20 | −0.75 |
| 2.30 | −1.08 |
| 2.40 | −1.56 |
| 2.50 | −1.75 |
| 2.60 | −1.65 |
| 2.70 | −1.45 |
| 2.80 | −1.11 |
| 2.90 | 0.59 |
| 3.00 | 1.98 |
| 3.10 | 2.00 |
| 3.20 | 0.01 |
| 3.30 | −1.18 |
| 3.40 | −0.78 |
| 3.50 | 0.27 |
| 3.60 | 0.37 |
| 3.70 | 0.08 |
| 3.80 | 0.56 |
| 3.90 | 1.62 |
| 4.00 | 1.76 |
| 4.10 | 1.66 |
| 4.20 | 1.19 |
| 4.30 | 0.33 |
| 4.40 | −0.21 |
| 4.50 | −0.27 |
| 4.60 | 0.13 |
| 4.70 | 0.99 |
| 4.80 | 1.31 |
| 4.90 | 0.59 |
| 5.00 | 0.10 |
| 5.10 | 0.39 |
| 5.20 | 0.81 |
| 5.30 | 0.88 |
| 5.40 | 0.45 |
| 5.50 | −0.25 |
| 5.60 | −0.77 |
| 5.70 | −1.05 |
| 5.80 | −1.28 |
| 5.90 | −1.43 |
| 6.00 | −1.36 |
| 6.10 | −1.08 |
| 6.20 | −0.88 |
| 6.30 | −0.94 |
| 6.40 | −0.99 |
| 6.50 | −0.79 |
| 6.60 | −0.55 |
| 6.70 | −0.43 |
| 6.80 | −0.37 |
| 6.90 | −0.18 |
| 7.00 | −0.04 |
| 7.10 | −0.03 |
| 7.20 | 0.11 |
| 7.30 | 0.46 |
| 7.40 | 0.80 |
| 7.50 | 1.00 |
| 7.60 | 1.04 |
| 7.70 | 0.92 |
| 7.80 | 0.51 |
| 7.90 | −0.01 |
| 8.00 | −0.26 |

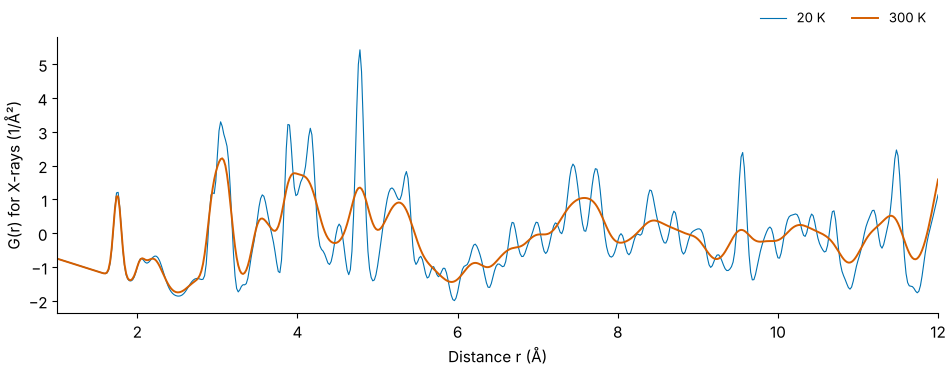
The reduced pair distribution function of S9 at 20 and 300 K, weighted for X-rays. The peaks' widths come from harmonic vibration alone, with no instrument's blur.

#### Kinetic energies and isotopes

An atom's kinetic energy K is half of its share of every mode's energy, and its mean force constant is its mass times its mean square angular frequency. K exceeds the classical 3kT/2 by an amount that, when hot, goes as the force constant over the mass, so among one element's sites the stiffest draws the heavy isotopes most. Modes too soft to count elsewhere are given their classical energy here. For a nominal isotope one unit heavier than the element's mean mass m, whether or not it has one, ln β = (K/kT − 3/2)/(m + 1), to first order in the mass. For the first site below at 300 K that is (56.946/25.852 − 1.5)/(16.00 + 1) = 41.34×10⁻³. Between two phases at equilibrium the difference of their 1000 ln β is the vibrational part of the fractionation, per thousand. In the heaviest elements the nucleus's size matters more.

| Element | Atoms | Nearest neighbour (Å) | K at 20 K (meV) | K at 300 K | K at 600 K | Force constant (N/m) | 1000 ln β at 300 K | At 600 K |
| --- | --- | --- | --- | --- | --- | --- | --- | --- |
| O | 1 | 1.775 | 43.674 | 56.946 | 87.746 | 271 | 41.34 | 11.59 |
| O | 1 | 1.759 | 44.541 | 57.816 | 88.338 | 288 | 43.32 | 12.27 |
| O | 1 | 1.712 | 36.328 | 53.115 | 85.644 | 216 | 32.63 | 9.20 |
| O | 1 | 1.740 | 43.831 | 58.074 | 88.599 | 296 | 43.91 | 12.56 |
| O | 1 | 1.753 | 44.073 | 57.863 | 88.387 | 289 | 43.43 | 12.32 |
| O | 1 | 1.766 | 40.610 | 54.243 | 86.061 | 224 | 35.19 | 9.68 |
| O | 1 | 1.744 | 37.169 | 52.618 | 85.200 | 202 | 31.49 | 8.70 |
| O | 1 | 1.708 | 36.291 | 53.143 | 85.677 | 217 | 32.69 | 9.24 |
| O | 1 | 1.727 | 39.208 | 54.516 | 86.406 | 236 | 35.81 | 10.07 |
| O | 1 | 1.740 | 37.832 | 52.997 | 85.416 | 207 | 32.35 | 8.94 |
| O | 1 | 1.740 | 36.327 | 52.237 | 85.012 | 197 | 30.63 | 8.48 |
| O | 1 | 2.046 | 31.965 | 48.998 | 83.023 | 142 | 23.26 | 6.22 |
| O | 1 | 1.749 | 44.674 | 57.987 | 88.413 | 290 | 43.71 | 12.35 |
| O | 1 | 1.745 | 41.440 | 56.135 | 87.409 | 263 | 39.50 | 11.21 |
| O | 1 | 1.747 | 44.575 | 58.270 | 88.660 | 297 | 44.35 | 12.63 |
| O | 1 | 1.753 | 44.988 | 58.370 | 88.713 | 299 | 44.58 | 12.69 |
| O | 1 | 2.053 | 31.296 | 48.426 | 82.695 | 133 | 21.95 | 5.85 |
| O | 1 | 1.785 | 43.116 | 56.589 | 87.527 | 265 | 40.53 | 11.34 |
| O | 1 | 1.761 | 42.487 | 57.056 | 88.029 | 281 | 41.59 | 11.92 |
| O | 1 | 1.747 | 43.808 | 57.891 | 88.481 | 293 | 43.49 | 12.43 |
| O | 1 | 1.717 | 36.131 | 52.658 | 85.332 | 207 | 31.59 | 8.85 |
| O | 1 | 1.742 | 43.484 | 57.652 | 88.344 | 289 | 42.95 | 12.27 |
| O | 1 | 1.744 | 46.311 | 59.112 | 89.067 | 307 | 46.27 | 13.10 |
| O | 1 | 1.778 | 39.783 | 53.574 | 85.660 | 213 | 33.67 | 9.22 |
| O | 1 | 1.742 | 38.339 | 53.520 | 85.768 | 218 | 33.55 | 9.34 |
| O | 1 | 1.719 | 37.247 | 53.617 | 85.938 | 224 | 33.77 | 9.54 |
| O | 1 | 1.737 | 39.322 | 53.814 | 85.889 | 220 | 34.21 | 9.48 |
| O | 1 | 1.746 | 38.744 | 53.857 | 85.891 | 220 | 34.31 | 9.48 |
| O | 1 | 1.725 | 37.098 | 53.100 | 85.581 | 213 | 32.59 | 9.13 |
| O | 1 | 2.012 | 31.915 | 49.207 | 83.167 | 146 | 23.73 | 6.38 |
| O | 1 | 1.745 | 44.968 | 58.248 | 88.619 | 296 | 44.31 | 12.59 |
| O | 1 | 1.763 | 40.727 | 55.090 | 86.682 | 242 | 37.12 | 10.38 |
| O | 1 | 1.752 | 43.881 | 57.868 | 88.430 | 291 | 43.44 | 12.37 |
| O | 1 | 1.756 | 44.499 | 57.872 | 88.388 | 289 | 43.45 | 12.32 |
| O | 1 | 2.035 | 30.144 | 48.299 | 82.672 | 133 | 21.67 | 5.82 |
| O | 1 | 1.774 | 43.601 | 56.900 | 87.709 | 270 | 41.24 | 11.55 |
| Ge | 1 | 1.727 | 27.246 | 47.376 | 82.244 | 559 | 4.52 | 1.23 |
| Ge | 1 | 1.708 | 26.845 | 47.328 | 82.234 | 559 | 4.49 | 1.23 |
| Ge | 1 | 1.740 | 26.952 | 47.429 | 82.286 | 564 | 4.54 | 1.24 |
| Ge | 1 | 1.740 | 27.011 | 47.420 | 82.282 | 564 | 4.54 | 1.24 |
| Ge | 1 | 1.740 | 27.142 | 47.437 | 82.284 | 564 | 4.55 | 1.24 |
| Ge | 1 | 1.712 | 27.048 | 47.350 | 82.238 | 559 | 4.50 | 1.23 |
| Ge | 1 | 1.737 | 26.921 | 47.243 | 82.163 | 549 | 4.45 | 1.21 |
| Ge | 1 | 1.719 | 27.385 | 47.560 | 82.363 | 574 | 4.61 | 1.26 |
| Ge | 1 | 1.742 | 27.343 | 47.641 | 82.413 | 580 | 4.66 | 1.28 |
| Ge | 1 | 1.725 | 27.000 | 47.425 | 82.288 | 565 | 4.54 | 1.24 |
| Ge | 1 | 1.746 | 27.087 | 47.419 | 82.276 | 563 | 4.54 | 1.24 |
| Ge | 1 | 1.717 | 26.947 | 47.344 | 82.238 | 559 | 4.50 | 1.23 |
| Po | 1 | 2.262 | 8.378 | 39.570 | 77.957 | 133 | not calculated | not calculated |
| Po | 1 | 2.660 | 8.110 | 39.461 | 77.899 | 114 | not calculated | not calculated |
| Po | 1 | 2.046 | 11.786 | 40.602 | 78.503 | 318 | not calculated | not calculated |
| Po | 1 | 2.037 | 11.891 | 40.669 | 78.540 | 331 | not calculated | not calculated |
| Po | 1 | 2.649 | 7.668 | 39.389 | 77.863 | 102 | not calculated | not calculated |
| Po | 1 | 2.214 | 8.130 | 39.531 | 77.938 | 127 | not calculated | not calculated |
| Po | 1 | 2.181 | 8.039 | 39.537 | 77.941 | 128 | not calculated | not calculated |
| Po | 1 | 2.697 | 7.889 | 39.419 | 77.878 | 107 | not calculated | not calculated |
| Po | 1 | 2.012 | 11.472 | 40.628 | 78.522 | 325 | not calculated | not calculated |
| Po | 1 | 2.035 | 11.797 | 40.718 | 78.567 | 340 | not calculated | not calculated |
| Po | 1 | 2.727 | 7.586 | 39.369 | 77.853 | 99 | not calculated | not calculated |
| Po | 1 | 2.262 | 8.359 | 39.548 | 77.945 | 129 | not calculated | not calculated |

### Limits

The motion is harmonic, so the peaks are symmetric. These values have no error bar of their own. For these phonons DFT's structure of S9 was relaxed afresh in PET-MAD, which changed it by −1.2% in volume and up to 0.59 Å in an atom's place. The phonons are those of the result, which can differ from the search's structure too. No separate long-range electric term is added to the phonons, so the splitting of longitudinal from transverse optical modes is missing at Γ and rough near it. No neutron scattering length is tabulated for Po in pymatgen, so no G(r) is given for neutrons.
